# Simulated properties of Zn3BP3O12, polymorph S3

The nominal charges in Zn3BP3O12 are Zn +2, B +3, P +5 and O -2. A structure search gave the polymorphs and their orderings their names. “The learned potential” is the interatomic potential of that search. Our DFT code, like VASP, is a plane-wave DFT code. These logs supplement a report on the compound, whose other calculations supply the inputs that aren't derived here.

S2, an ordered state of polymorph S3, as relaxed in r²SCAN+rVV10 with no U, in fractional coordinates:
P1; a 4.493, b 12.188, c 12.211, α 103.9, β 99.0, γ 100.2
Zn 0.844 0.571 0.017
Zn 0.758 0.819 0.934
Zn 0.860 0.288 0.883
Zn 0.190 0.281 0.332
Zn 0.072 0.511 0.260
Zn 0.192 0.961 0.218
Zn 0.562 0.940 0.693
Zn 0.421 0.173 0.559
Zn 0.555 0.655 0.581
B 0.413 0.166 0.003
B 0.750 0.840 0.341
B 0.089 0.513 0.683
P 0.575 0.428 0.756
P 0.471 0.735 0.123
P 0.438 0.387 0.106
P 0.899 0.085 0.078
P 0.800 0.432 0.463
P 0.778 0.072 0.400
P 0.253 0.773 0.433
P 0.172 0.108 0.771
P 0.152 0.747 0.768
O 0.205 0.388 0.003
O 0.232 0.632 0.128
O 0.933 0.959 0.061
O 0.080 0.146 0.003
O 0.747 0.763 0.230
O 0.582 0.278 0.078
O 0.622 0.700 0.017
O 0.349 0.842 0.121
O 0.716 0.492 0.135
O 0.035 0.725 0.872
O 0.268 0.467 0.764
O 0.732 0.440 0.882
O 0.532 0.086 0.308
O 0.553 0.327 0.458
O 0.226 0.644 0.389
O 0.434 0.840 0.361
O 0.076 0.450 0.567
O 0.898 0.959 0.341
O 0.941 0.403 0.355
O 0.683 0.542 0.472
O 0.066 0.172 0.437
O 0.305 0.391 0.214
O 0.552 0.077 0.036
O 0.027 0.145 0.203
O 0.914 0.771 0.681
O 0.966 0.004 0.790
O 0.545 0.306 0.690
O 0.777 0.516 0.708
O 0.452 0.165 0.883
O 0.261 0.636 0.700
O 0.335 0.066 0.672
O 0.007 0.202 0.756
O 0.452 0.844 0.808
O 0.660 0.058 0.507
O 0.939 0.808 0.431
O 0.425 0.806 0.559
Zn has 4 or 5 O at 1.90–2.25 Å; B has 4 O at 1.43–1.51 Å; P has 4 O at 1.49–1.62 Å.
By those neighbours, the Zn polyhedra share corners and edges with one another and form chains; no two B share an anion; no two P share an anion. All the bonds between cations and anions together form a three-dimensional network.

A calculation below may use another cell or other axes, or relax the structure again.

## Charges and bonding of Zn3BP3O12 in polymorph S3

Values are for ordering S2 (P1) alone. It stands for 100% of this polymorph's weight at 300 K, which includes any orderings that have no DFT of their own.

Bader's analysis divides space at the surfaces across which the electron density has no gradient, so that each nucleus has a basin. The basins were found in the density of all electrons, rebuilt from the projector-augmented waves, with the weights of Yu and Trinkle in critic2. The smooth valence density was then added up in them, since a grid can't resolve the cusps at the nuclei.

The cell has 57 atoms, and these vectors in Å, which fix the axes x, y and z and all fractional coordinates: a₁ = (4.4928, -0.0049, 0.0034); a₂ = (-2.1451, 11.9974, 0.0448); a₃ = (-1.9183, -3.3638, 11.5808). The density is that of r²SCAN+rVV10 in VASP at 600 eV, on a 4×2×2 mesh of k-points, and is tabulated on a grid of 80×216×216 points.

```
       N       E                     dE             d eps       ncg     rms          rms(c)
DAV:   1    -0.513845763222E+03   -0.51385E+03   -0.13485E+01 10240   0.348E+01    0.434E+00
DAV:   2    -0.513525335653E+03    0.32043E+00   -0.21807E+00  8928   0.333E+01    0.251E+00
DAV:   3    -0.513540782274E+03   -0.15447E-01   -0.38525E-01 11368   0.527E+00    0.179E+00
DAV:   4    -0.513542044518E+03   -0.12622E-02   -0.30617E-02 11344   0.188E+00    0.504E-01
DAV:   5    -0.513542278373E+03   -0.23385E-03   -0.77111E-03  8488   0.122E+00    0.915E-02
DAV:   6    -0.513542318206E+03   -0.39833E-04   -0.16116E-03  8488   0.883E-01    0.576E-02
DAV:   7    -0.513542315639E+03    0.25671E-05   -0.38637E-04  9016   0.360E-01    0.201E-02
DAV:   8    -0.513542343898E+03   -0.28259E-04   -0.23699E-04  7592   0.244E-01    0.132E-02
DAV:   9    -0.513542323245E+03    0.20653E-04   -0.41095E-05  5176   0.158E-01    0.490E-03
DAV:  10    -0.513542311565E+03    0.11680E-04   -0.89412E-06  4416   0.587E-02
   1 F= -.51354231E+03 E0= -.51354231E+03  d E =-.193917E-14
```

This is critic2's table, with the atoms in order of atomic number. Volumes are in bohr³, each of 0.14818 Å³. The last column has the valence electrons in each basin, and the columns cp, ncp and mult, which label the sites, aren't used. Nor are Pop and Lap, the sums of the whole density and its Laplacian, which the cusps spoil.

```
* Integrated atomic properties
# Integrable properties 1 to 4
# Id   cp   ncp   Name  Z   mult     Volume            Pop             Lap          electrons
  1    1    1      B    5   --   7.74836330E+00  2.54700377E+00  1.93237680E-01  5.51288211E-01
  2    2    2      B    5   --   7.77675280E+00  2.54612098E+00 -1.06915296E-01  5.52235713E-01
  3    3    3      B    5   --   7.78199712E+00  2.54680372E+00 -8.85408455E-03  5.52484529E-01
  4    4    4      O    8   --   9.76929745E+01  9.47117796E+00  7.64740541E-02  7.47668809E+00
  5    5    5      O    8   --   9.56569737E+01  9.45371144E+00  2.08284817E-01  7.46474705E+00
  6    6    6      O    8   --   9.15312198E+01  9.45363772E+00 -1.09111900E+00  7.44592443E+00
  7    7    7      O    8   --   8.42257108E+01  9.57498553E+00 -1.64953961E-01  7.58840813E+00
  8    8    8      O    8   --   9.22153024E+01  9.58978905E+00  6.23405295E-02  7.57914184E+00
  9    9    9      O    8   --   9.28065513E+01  9.58931418E+00  6.30183929E-01  7.58565009E+00
  10   10   10     O    8   --   9.52242314E+01  9.46188763E+00  2.55983787E-01  7.44729289E+00
  11   11   11     O    8   --   9.92240561E+01  9.54973086E+00 -5.67312425E-01  7.47920050E+00
  12   12   12     O    8   --   8.95096474E+01  9.47881993E+00 -8.48929342E-02  7.45063286E+00
  13   13   13     O    8   --   1.02708891E+02  9.46327205E+00 -1.00363825E+00  7.46844927E+00
  14   14   14     O    8   --   9.87082636E+01  9.58380019E+00 -6.14836539E-01  7.57737731E+00
  15   15   15     O    8   --   8.98888697E+01  9.43760832E+00 -6.84720860E-02  7.44147165E+00
  16   16   16     O    8   --   9.71997186E+01  9.44952933E+00  1.10130947E-01  7.45852575E+00
  17   17   17     O    8   --   9.46638972E+01  9.47091930E+00  3.19486477E-01  7.46322423E+00
  18   18   18     O    8   --   1.00231994E+02  9.54053602E+00 -5.56905616E-01  7.46800588E+00
  19   19   19     O    8   --   8.47364941E+01  9.59154087E+00  3.59999020E-02  7.58669739E+00
  20   20   20     O    8   --   9.33306644E+01  9.59738966E+00  2.74635626E-02  7.58362102E+00
  21   21   21     O    8   --   8.43638021E+01  9.55709154E+00  1.99457519E-03  7.55181108E+00
  22   22   22     O    8   --   9.17469976E+01  9.47972637E+00  5.27575265E-01  7.46504601E+00
  23   23   23     O    8   --   1.03230101E+02  9.48916375E+00  2.03865263E-01  7.46886301E+00
  24   24   24     O    8   --   9.15158859E+01  9.46109396E+00 -2.91720856E-01  7.45382440E+00
  25   25   25     O    8   --   9.48493255E+01  9.47335291E+00 -4.78891119E-01  7.47309793E+00
  26   26   26     O    8   --   9.81782494E+01  9.59250891E+00 -4.65016461E-01  7.57726002E+00
  27   27   27     O    8   --   9.44196359E+01  9.51109302E+00 -6.96569785E-01  7.47715594E+00
  28   28   28     O    8   --   9.41308005E+01  9.48554852E+00 -6.25654780E-02  7.47065421E+00
  29   29   29     O    8   --   1.00173951E+02  9.46893142E+00  1.34449456E-01  7.45504591E+00
  30   30   30     O    8   --   9.62323880E+01  9.49364793E+00 -1.10773899E-01  7.47299704E+00
  31   31   31     O    8   --   8.54369359E+01  9.59391623E+00  2.12699542E-01  7.58662170E+00
  32   32   32     O    8   --   8.33652085E+01  9.54399752E+00 -4.80590785E-01  7.54508036E+00
  33   33   33     O    8   --   8.39210129E+01  9.54934975E+00  6.96012405E-03  7.54749574E+00
  34   34   34     O    8   --   9.71556007E+01  9.47198777E+00  3.60855878E-01  7.45478018E+00
  35   35   35     O    8   --   9.90819832E+01  9.45044285E+00  3.04243910E-01  7.45807558E+00
  36   36   36     O    8   --   9.44064012E+01  9.44523706E+00 -7.95042408E-02  7.44489143E+00
  37   37   37     O    8   --   1.04038911E+02  9.45720660E+00 -3.11153396E-01  7.46405111E+00
  38   38   38     O    8   --   1.00211858E+02  9.58514644E+00 -6.65890355E-01  7.57697149E+00
  39   39   39     O    8   --   8.86825234E+01  9.48313340E+00 -8.04388901E-01  7.44844112E+00
  40   40   40     P    15  --   1.96319344E+01  1.10461423E+01  4.05908357E-01  1.22071113E+00
  41   41   41     P    15  --   1.96626774E+01  1.12045838E+01  4.26021637E-01  1.24727495E+00
  42   42   42     P    15  --   1.93341722E+01  1.13955436E+01  1.97689379E-01  1.23696914E+00
  43   43   43     P    15  --   1.95071326E+01  1.13366671E+01  1.61266107E+00  1.21790390E+00
  44   44   44     P    15  --   1.94387076E+01  1.15015552E+01 -9.26758765E-01  1.23853671E+00
  45   45   45     P    15  --   1.97516116E+01  1.10265835E+01  2.23685760E-01  1.26022432E+00
  46   46   46     P    15  --   1.97020214E+01  1.10854239E+01  1.29575511E+00  1.21899838E+00
  47   47   47     P    15  --   2.00688299E+01  1.10892717E+01 -2.64696440E-01  1.26669751E+00
  48   48   48     P    15  --   1.98909983E+01  1.11540255E+01  9.14316967E-01  1.26148384E+00
  49   49   49     Zn   30  --   7.24420492E+01  2.74469288E+01 -4.17049989E-02  1.05950969E+01
  50   50   50     Zn   30  --   7.36141208E+01  2.92378779E+01 -2.63834524E-01  1.05975030E+01
  51   51   51     Zn   30  --   6.71450403E+01  3.01287067E+01  1.64242514E-01  1.05790843E+01
  52   52   52     Zn   30  --   6.80458769E+01  2.79772321E+01  2.96413998E-02  1.05623701E+01
  53   53   53     Zn   30  --   7.06265238E+01  2.76593272E+01  6.31481410E-02  1.05775468E+01
  54   54   54     Zn   30  --   6.73796818E+01  2.76200700E+01  3.94797801E-01  1.05764183E+01
  55   55   55     Zn   30  --   7.29063083E+01  2.92500793E+01  3.99141451E-01  1.05849318E+01
  56   56   56     Zn   30  --   7.15780293E+01  2.75486930E+01 -3.08177150E-02  1.05687043E+01
  57   57   57     Zn   30  --   6.82177967E+01  2.74614360E+01  4.43538619E-01  1.05763156E+01
------------------------------------------------------------------------------------------------
  Sum                            4.21694766E+03  7.05160302E+02  1.62407865E-11  3.78000002E+02
```

critic2 took 17.0 s, reading the grids included, with 16 threads (Intel(R) Xeon(R) Processor).

The basins hold 378.000 of the cell's 378 valence electrons, and fill 624.89 of its 624.89 Å³. An atom's charge is the valence count that the calculation gives it, less the electrons N in its basin. Its radius is that of a sphere of the basin's volume.

| Site | Atoms | Fractional position | Valence | N | Charge (e) | Volume (Å³) | Radius (Å) |
| --- | --- | --- | --- | --- | --- | --- | --- |
| Zn1 | 1 | 0.844 0.571 0.017 | 12 | 10.595 | +1.405 | 10.73 | 1.37 |
| Zn2 | 1 | 0.758 0.819 0.934 | 12 | 10.598 | +1.402 | 10.91 | 1.38 |
| Zn3 | 1 | 0.860 0.288 0.883 | 12 | 10.579 | +1.421 | 9.95 | 1.33 |
| Zn4 | 1 | 0.190 0.281 0.332 | 12 | 10.562 | +1.438 | 10.08 | 1.34 |
| Zn5 | 1 | 0.072 0.511 0.260 | 12 | 10.578 | +1.422 | 10.47 | 1.36 |
| Zn6 | 1 | 0.192 0.961 0.218 | 12 | 10.576 | +1.424 | 9.98 | 1.34 |
| Zn7 | 1 | 0.562 0.940 0.693 | 12 | 10.585 | +1.415 | 10.80 | 1.37 |
| Zn8 | 1 | 0.421 0.173 0.559 | 12 | 10.569 | +1.431 | 10.61 | 1.36 |
| Zn9 | 1 | 0.555 0.655 0.581 | 12 | 10.576 | +1.424 | 10.11 | 1.34 |
| B1 | 1 | 0.413 0.166 0.003 | 3 | 0.551 | +2.449 | 1.15 | 0.65 |
| B2 | 1 | 0.750 0.840 0.341 | 3 | 0.552 | +2.448 | 1.15 | 0.65 |
| B3 | 1 | 0.089 0.513 0.683 | 3 | 0.552 | +2.447 | 1.15 | 0.65 |
| P1 | 1 | 0.575 0.428 0.756 | 5 | 1.221 | +3.779 | 2.91 | 0.89 |
| P2 | 1 | 0.471 0.735 0.123 | 5 | 1.247 | +3.753 | 2.91 | 0.89 |
| P3 | 1 | 0.438 0.387 0.106 | 5 | 1.237 | +3.763 | 2.87 | 0.88 |
| P4 | 1 | 0.899 0.085 0.078 | 5 | 1.218 | +3.782 | 2.89 | 0.88 |
| P5 | 1 | 0.800 0.432 0.463 | 5 | 1.238 | +3.761 | 2.88 | 0.88 |
| P6 | 1 | 0.778 0.072 0.400 | 5 | 1.260 | +3.740 | 2.93 | 0.89 |
| P7 | 1 | 0.253 0.773 0.433 | 5 | 1.219 | +3.781 | 2.92 | 0.89 |
| P8 | 1 | 0.172 0.108 0.771 | 5 | 1.267 | +3.733 | 2.97 | 0.89 |
| P9 | 1 | 0.152 0.747 0.768 | 5 | 1.262 | +3.739 | 2.95 | 0.89 |
| O1 | 1 | 0.205 0.388 0.003 | 6 | 7.477 | -1.477 | 14.48 | 1.51 |
| O2 | 1 | 0.232 0.632 0.128 | 6 | 7.465 | -1.465 | 14.17 | 1.50 |
| O3 | 1 | 0.932 0.959 0.061 | 6 | 7.446 | -1.446 | 13.56 | 1.48 |
| O4 | 1 | 0.080 0.146 0.003 | 6 | 7.588 | -1.588 | 12.48 | 1.44 |
| O5 | 1 | 0.747 0.763 0.230 | 6 | 7.579 | -1.579 | 13.66 | 1.48 |
| O6 | 1 | 0.582 0.278 0.078 | 6 | 7.586 | -1.586 | 13.75 | 1.49 |
| O7 | 1 | 0.622 0.700 0.017 | 6 | 7.447 | -1.447 | 14.11 | 1.50 |
| O8 | 1 | 0.349 0.842 0.121 | 6 | 7.479 | -1.479 | 14.70 | 1.52 |
| O9 | 1 | 0.716 0.492 0.135 | 6 | 7.451 | -1.451 | 13.26 | 1.47 |
| O10 | 1 | 0.035 0.725 0.872 | 6 | 7.468 | -1.468 | 15.22 | 1.54 |
| O11 | 1 | 0.268 0.467 0.764 | 6 | 7.577 | -1.577 | 14.63 | 1.52 |
| O12 | 1 | 0.732 0.440 0.882 | 6 | 7.441 | -1.441 | 13.32 | 1.47 |
| O13 | 1 | 0.532 0.086 0.308 | 6 | 7.458 | -1.458 | 14.40 | 1.51 |
| O14 | 1 | 0.553 0.327 0.458 | 6 | 7.463 | -1.463 | 14.03 | 1.50 |
| O15 | 1 | 0.226 0.644 0.389 | 6 | 7.468 | -1.468 | 14.85 | 1.52 |
| O16 | 1 | 0.434 0.840 0.361 | 6 | 7.587 | -1.587 | 12.56 | 1.44 |
| O17 | 1 | 0.076 0.450 0.567 | 6 | 7.584 | -1.584 | 13.83 | 1.49 |
| O18 | 1 | 0.898 0.959 0.341 | 6 | 7.552 | -1.552 | 12.50 | 1.44 |
| O19 | 1 | 0.941 0.403 0.355 | 6 | 7.465 | -1.465 | 13.60 | 1.48 |
| O20 | 1 | 0.683 0.542 0.472 | 6 | 7.469 | -1.469 | 15.30 | 1.54 |
| O21 | 1 | 0.066 0.172 0.437 | 6 | 7.454 | -1.454 | 13.56 | 1.48 |
| O22 | 1 | 0.305 0.391 0.214 | 6 | 7.473 | -1.473 | 14.06 | 1.50 |
| O23 | 1 | 0.552 0.077 0.036 | 6 | 7.577 | -1.577 | 14.55 | 1.51 |
| O24 | 1 | 0.027 0.145 0.203 | 6 | 7.477 | -1.477 | 13.99 | 1.49 |
| O25 | 1 | 0.914 0.771 0.681 | 6 | 7.471 | -1.471 | 13.95 | 1.49 |
| O26 | 1 | 0.966 0.004 0.790 | 6 | 7.455 | -1.455 | 14.84 | 1.52 |
| O27 | 1 | 0.545 0.306 0.690 | 6 | 7.473 | -1.473 | 14.26 | 1.50 |
| O28 | 1 | 0.777 0.516 0.708 | 6 | 7.587 | -1.587 | 12.66 | 1.45 |
| O29 | 1 | 0.452 0.165 0.883 | 6 | 7.545 | -1.545 | 12.35 | 1.43 |
| O30 | 1 | 0.261 0.636 0.700 | 6 | 7.548 | -1.548 | 12.44 | 1.44 |
| O31 | 1 | 0.335 0.066 0.672 | 6 | 7.455 | -1.455 | 14.40 | 1.51 |
| O32 | 1 | 0.007 0.202 0.756 | 6 | 7.458 | -1.458 | 14.68 | 1.52 |
| O33 | 1 | 0.452 0.844 0.808 | 6 | 7.445 | -1.445 | 13.99 | 1.49 |
| O34 | 1 | 0.660 0.058 0.507 | 6 | 7.464 | -1.464 | 15.42 | 1.54 |
| O35 | 1 | 0.939 0.808 0.431 | 6 | 7.577 | -1.577 | 14.85 | 1.52 |
| O36 | 1 | 0.425 0.806 0.559 | 6 | 7.448 | -1.448 | 13.14 | 1.46 |

For an error bar the charges were found again in r²SCAN with lighter settings: 500 eV, a 2×1×1 mesh, a grid of 64×180×180 points and no rVV10.

```
* Integrated atomic properties
# Integrable properties 1 to 4
# Id   cp   ncp   Name  Z   mult     Volume            Pop             Lap          electrons
  1    1    1      B    5   --   7.85190578E+00  2.54746453E+00 -2.63118268E-01  5.59000836E-01
  2    2    2      B    5   --   7.88822194E+00  2.55713337E+00  2.37906666E-01  5.60360143E-01
  3    3    3      B    5   --   7.89099481E+00  2.55318800E+00  9.89331457E-02  5.60491572E-01
  4    4    4      O    8   --   9.75585346E+01  9.46944653E+00 -1.01174401E+00  7.47192645E+00
  5    5    5      O    8   --   9.54620596E+01  9.53988661E+00  2.03208223E-01  7.45981917E+00
  6    6    6      O    8   --   9.15628478E+01  9.43386914E+00 -1.28279152E+00  7.44273641E+00
  7    7    7      O    8   --   8.40430659E+01  9.57949035E+00  2.57643173E-01  7.58234289E+00
  8    8    8      O    8   --   9.21933662E+01  9.55849211E+00 -6.47670207E-02  7.57461473E+00
  9    9    9      O    8   --   9.28008543E+01  9.65010804E+00 -4.51192809E-02  7.58183583E+00
  10   10   10     O    8   --   9.52219014E+01  9.54719052E+00  8.89296045E-01  7.44517654E+00
  11   11   11     O    8   --   9.91877873E+01  9.45337850E+00  2.61180390E-01  7.47568701E+00
  12   12   12     O    8   --   8.92974249E+01  9.43379489E+00 -1.13935896E-02  7.44653166E+00
  13   13   13     O    8   --   1.02756342E+02  9.46789651E+00 -6.30737632E-02  7.46538936E+00
  14   14   14     O    8   --   9.84949984E+01  9.58298515E+00 -1.36739885E+00  7.57088626E+00
  15   15   15     O    8   --   8.99288762E+01  9.45286897E+00 -2.95426839E+00  7.43817817E+00
  16   16   16     O    8   --   9.70028806E+01  9.43944491E+00  8.64960168E-03  7.45350026E+00
  17   17   17     O    8   --   9.45091633E+01  9.43129113E+00  8.10329984E-01  7.45823102E+00
  18   18   18     O    8   --   1.00270546E+02  9.47495712E+00 -1.91558705E+00  7.46371213E+00
  19   19   19     O    8   --   8.45170245E+01  9.64827522E+00  3.98711125E-01  7.58010072E+00
  20   20   20     O    8   --   9.32663086E+01  9.72728582E+00 -1.72161260E-01  7.57890864E+00
  21   21   21     O    8   --   8.43792201E+01  9.51020555E+00  1.00789509E-01  7.54986844E+00
  22   22   22     O    8   --   9.16540806E+01  9.46108241E+00 -2.93964087E-01  7.46217572E+00
  23   23   23     O    8   --   1.03142825E+02  9.47615384E+00 -6.64317374E-01  7.46520878E+00
  24   24   24     O    8   --   9.13527619E+01  9.45248009E+00 -6.37042867E-01  7.44950655E+00
  25   25   25     O    8   --   9.47870871E+01  9.43368137E+00  7.17187700E-01  7.46986971E+00
  26   26   26     O    8   --   9.80076741E+01  9.55547719E+00 -5.15420087E-03  7.57098609E+00
  27   27   27     O    8   --   9.44573586E+01  9.47840436E+00 -1.07284920E-01  7.47231351E+00
  28   28   28     O    8   --   9.39484092E+01  9.43496070E+00  4.69277266E-01  7.46554688E+00
  29   29   29     O    8   --   1.00095577E+02  9.46014202E+00  5.95648221E-01  7.45092742E+00
  30   30   30     O    8   --   9.62591492E+01  9.54640020E+00  3.32794577E-02  7.46802144E+00
  31   31   31     O    8   --   8.52441916E+01  9.56957038E+00 -8.51927183E-01  7.58023013E+00
  32   32   32     O    8   --   8.33253504E+01  9.60898620E+00  7.36269128E-01  7.54247563E+00
  33   33   33     O    8   --   8.39481669E+01  9.52752228E+00  5.29935788E-02  7.54563740E+00
  34   34   34     O    8   --   9.71203483E+01  9.45908644E+00 -2.44156481E-01  7.45214705E+00
  35   35   35     O    8   --   9.89273023E+01  9.43305266E+00  3.50749873E-01  7.45397883E+00
  36   36   36     O    8   --   9.43364194E+01  9.45596116E+00 -9.74470739E-01  7.44135903E+00
  37   37   37     O    8   --   1.04200078E+02  9.46571263E+00  5.53450281E-01  7.46144306E+00
  38   38   38     O    8   --   9.99647259E+01  9.55660902E+00 -2.57284889E+00  7.57048095E+00
  39   39   39     O    8   --   8.86951613E+01  9.45333845E+00 -7.67192128E-01  7.44479125E+00
  40   40   40     P    15  --   1.98746035E+01  1.17144002E+01  1.21610499E+00  1.23695890E+00
  41   41   41     P    15  --   1.99011082E+01  1.13191651E+01 -8.81749197E-01  1.26308394E+00
  42   42   42     P    15  --   1.95689835E+01  1.17013122E+01 -1.26011292E+00  1.25290005E+00
  43   43   43     P    15  --   1.97455803E+01  1.09981994E+01  1.15572614E+00  1.23379830E+00
  44   44   44     P    15  --   1.96758671E+01  1.10543174E+01  9.52586250E-01  1.25448624E+00
  45   45   45     P    15  --   1.99604972E+01  1.21370307E+01 -1.06519303E+00  1.27585199E+00
  46   46   46     P    15  --   1.99428098E+01  1.20114890E+01  4.14906536E+00  1.23483491E+00
  47   47   47     P    15  --   2.02726927E+01  1.12186493E+01 -5.29852148E-01  1.28223170E+00
  48   48   48     P    15  --   2.01035677E+01  1.09555664E+01 -1.97784960E-01  1.27722173E+00
  49   49   49     Zn   30  --   7.25025563E+01  3.39051850E+01  1.95317942E-01  1.05936553E+01
  50   50   50     Zn   30  --   7.35569906E+01  2.72901390E+01  2.77816745E-01  1.05951753E+01
  51   51   51     Zn   30  --   6.71629090E+01  3.14095767E+01  4.85197613E+00  1.05768847E+01
  52   52   52     Zn   30  --   6.81530750E+01  2.75519477E+01 -1.18731385E-02  1.05613133E+01
  53   53   53     Zn   30  --   7.07856346E+01  2.84144060E+01 -4.42116748E-01  1.05762681E+01
  54   54   54     Zn   30  --   6.74017838E+01  2.81051755E+01  8.47898348E-01  1.05745222E+01
  55   55   55     Zn   30  --   7.28723700E+01  2.84759437E+01  2.59676675E-01  1.05827004E+01
  56   56   56     Zn   30  --   7.16626811E+01  2.80424733E+01  2.48147895E-03  1.05672943E+01
  57   57   57     Zn   30  --   6.82529562E+01  2.72218926E+01 -2.56894195E-02  1.05744217E+01
------------------------------------------------------------------------------------------------
  Sum                            4.21694766E+03  7.13414143E+02 -1.30177154E-11  3.78000001E+02
```

critic2 took 6.8 s, reading the grids included, with 16 threads (Intel(R) Xeon(R) Processor).

Then they were found with those settings in the hybrid HSE06.

```
       N       E                     dE             d eps       ncg     rms          rms(c)
DAV:   1    -0.468199330588E+03   -0.46820E+03   -0.33567E+00  1504   0.662E+01    0.138E+00
DAV:   2    -0.468373977766E+03   -0.17465E+00   -0.16565E+00  1304   0.614E+00    0.186E+00
DAV:   3    -0.468365694984E+03    0.82828E-02   -0.82845E-02  1488   0.376E+00    0.153E+00
DAV:   4    -0.468361750695E+03    0.39443E-02   -0.34726E-02  1472   0.223E+00    0.114E+00
DAV:   5    -0.468361204303E+03    0.54639E-03   -0.41768E-03   672   0.744E-01    0.856E-01
DAV:   6    -0.468360911131E+03    0.29317E-03   -0.33723E-03   608   0.338E-01    0.641E-01
DAV:   7    -0.468360724298E+03    0.18683E-03   -0.11028E-03   448   0.220E-01    0.481E-01
DAV:   8    -0.468360638078E+03    0.86219E-04   -0.71678E-04   448   0.283E-01    0.362E-01
DAV:   9    -0.468360634855E+03    0.32229E-05   -0.84579E-04   448   0.196E-01    0.271E-01
DAV:  10    -0.468360659200E+03   -0.24344E-04   -0.57490E-04   448   0.310E-01    0.205E-01
DAV:  11    -0.468360701320E+03   -0.42120E-04   -0.57249E-04   448   0.168E-01    0.153E-01
DAV:  12    -0.468360743684E+03   -0.42364E-04   -0.44331E-04   448   0.269E-01    0.116E-01
DAV:  13    -0.468360772231E+03   -0.28547E-04   -0.29044E-04   448   0.171E-01    0.861E-02
DAV:  14    -0.468360801624E+03   -0.29393E-04   -0.27574E-04   424   0.173E-01
   1 F= -.46836080E+03 E0= -.46836080E+03  d E =-.803204E-22
```

```
* Integrated atomic properties
# Integrable properties 1 to 4
# Id   cp   ncp   Name  Z   mult     Volume            Pop             Lap          electrons
  1    1    1      B    5   --   8.09076861E+00  2.56813039E+00 -2.61562151E-01  5.79566349E-01
  2    2    2      B    5   --   8.12783394E+00  2.57781493E+00  2.55715556E-01  5.80936305E-01
  3    3    3      B    5   --   8.12919535E+00  2.57370985E+00  1.00370586E-01  5.80912294E-01
  4    4    4      O    8   --   9.78733682E+01  9.47142573E+00 -1.47712988E+00  7.47383199E+00
  5    5    5      O    8   --   9.57673402E+01  9.54222665E+00  1.65111702E-01  7.46225146E+00
  6    6    6      O    8   --   9.18252449E+01  9.43513042E+00 -1.24340705E+00  7.44398555E+00
  7    7    7      O    8   --   8.40128179E+01  9.57287184E+00  2.80254916E-01  7.57566263E+00
  8    8    8      O    8   --   9.23435022E+01  9.55313525E+00 -4.15624156E-02  7.56933016E+00
  9    9    9      O    8   --   9.29497781E+01  9.64440520E+00 -3.11583246E-01  7.57613094E+00
  10   10   10     O    8   --   9.55800190E+01  9.54888040E+00  7.97004790E-01  7.44706568E+00
  11   11   11     O    8   --   9.94952317E+01  9.45521129E+00  2.78618677E-01  7.47759541E+00
  12   12   12     O    8   --   8.95706924E+01  9.43461268E+00 -1.18618777E-02  7.44726046E+00
  13   13   13     O    8   --   1.03180837E+02  9.47005783E+00 -3.34836247E-01  7.46785541E+00
  14   14   14     O    8   --   9.85532644E+01  9.57575939E+00 -1.33938826E+00  7.56371489E+00
  15   15   15     O    8   --   9.01713617E+01  9.45390267E+00 -2.76289063E+00  7.43912224E+00
  16   16   16     O    8   --   9.73550859E+01  9.44146333E+00  6.08884632E-02  7.45535173E+00
  17   17   17     O    8   --   9.47679845E+01  9.43360308E+00  7.59249822E-01  7.46027131E+00
  18   18   18     O    8   --   1.00587172E+02  9.47608289E+00 -1.88457832E+00  7.46484247E+00
  19   19   19     O    8   --   8.44836700E+01  9.64161136E+00  4.04964387E-01  7.57340509E+00
  20   20   20     O    8   --   9.33971671E+01  9.72164164E+00 -1.46446953E-01  7.57322792E+00
  21   21   21     O    8   --   8.44573661E+01  9.50626077E+00  8.00292224E-02  7.54571289E+00
  22   22   22     O    8   --   9.18833985E+01  9.46174312E+00 -2.30591868E-01  7.46265307E+00
  23   23   23     O    8   --   1.03503166E+02  9.47802755E+00 -6.40251475E-01  7.46700628E+00
  24   24   24     O    8   --   9.16400955E+01  9.45437092E+00 -6.13903997E-01  7.45116424E+00
  25   25   25     O    8   --   9.50454803E+01  9.43511028E+00  6.85537155E-01  7.47116788E+00
  26   26   26     O    8   --   9.80492243E+01  9.54817602E+00 -2.88256038E-02  7.56373157E+00
  27   27   27     O    8   --   9.46491664E+01  9.47915508E+00 -4.32553007E-03  7.47292339E+00
  28   28   28     O    8   --   9.42139811E+01  9.43653229E+00  3.46847503E-01  7.46720074E+00
  29   29   29     O    8   --   1.00461859E+02  9.46217591E+00  6.08089493E-01  7.45313046E+00
  30   30   30     O    8   --   9.64574718E+01  9.54704947E+00  7.27274853E-02  7.46857341E+00
  31   31   31     O    8   --   8.52309631E+01  9.56301161E+00 -8.64804946E-01  7.57361746E+00
  32   32   32     O    8   --   8.34298742E+01  9.60536236E+00  7.23491472E-01  7.53875689E+00
  33   33   33     O    8   --   8.40408993E+01  9.52353299E+00  7.03997856E-02  7.54161105E+00
  34   34   34     O    8   --   9.74848802E+01  9.46141291E+00 -2.26053165E-01  7.45450058E+00
  35   35   35     O    8   --   9.92543855E+01  9.43461189E+00  3.53723594E-01  7.45549103E+00
  36   36   36     O    8   --   9.46990869E+01  9.45835766E+00 -8.41388355E-01  7.44389793E+00
  37   37   37     O    8   --   1.04597824E+02  9.46777516E+00  7.79974552E-01  7.46347596E+00
  38   38   38     O    8   --   1.00019864E+02  9.54924128E+00 -2.60342967E+00  7.56317381E+00
  39   39   39     O    8   --   8.88829529E+01  9.45419879E+00 -8.13901248E-01  7.44560185E+00
  40   40   40     P    15  --   1.99384502E+01  1.17267994E+01  1.14384868E+00  1.24916231E+00
  41   41   41     P    15  --   1.99649844E+01  1.13312044E+01 -8.93628627E-01  1.27496493E+00
  42   42   42     P    15  --   1.96376639E+01  1.17136583E+01 -1.25753271E+00  1.26506382E+00
  43   43   43     P    15  --   1.98105642E+01  1.10105955E+01  1.15372641E+00  1.24601783E+00
  44   44   44     P    15  --   1.97479495E+01  1.10668096E+01  9.32209437E-01  1.26681086E+00
  45   45   45     P    15  --   2.00184668E+01  1.21485357E+01 -1.11114985E+00  1.28718597E+00
  46   46   46     P    15  --   2.00087052E+01  1.20240902E+01  4.08523483E+00  1.24721949E+00
  47   47   47     P    15  --   2.03293005E+01  1.12301576E+01 -5.17663324E-01  1.29360820E+00
  48   48   48     P    15  --   2.01538310E+01  1.09669361E+01 -2.17016449E-01  1.28846674E+00
  49   49   49     Zn   30  --   7.13712610E+01  3.38898608E+01  7.44290937E-01  1.05787680E+01
  50   50   50     Zn   30  --   7.24077177E+01  2.72742468E+01  2.16521589E-01  1.05796630E+01
  51   51   51     Zn   30  --   6.62667190E+01  3.13925892E+01  5.07776275E+00  1.05603435E+01
  52   52   52     Zn   30  --   6.71918294E+01  2.75391480E+01  1.32206634E-02  1.05486139E+01
  53   53   53     Zn   30  --   6.97320340E+01  2.84013118E+01 -3.62986594E-01  1.05633647E+01
  54   54   54     Zn   30  --   6.64979261E+01  2.80880662E+01  6.85029908E-01  1.05577343E+01
  55   55   55     Zn   30  --   7.17292587E+01  2.84596635E+01  2.42202676E-01  1.05667665E+01
  56   56   56     Zn   30  --   7.05663253E+01  2.80277725E+01 -1.40285405E-02  1.05528839E+01
  57   57   57     Zn   30  --   6.73103960E+01  2.72048214E+01 -6.03180704E-02  1.05576521E+01
------------------------------------------------------------------------------------------------
  Sum                            4.21694766E+03  7.13414050E+02 -1.98985273E-12  3.78000001E+02
```

The error bar is the root of the sum of the squares of the two changes in each element's mean. It covers the settings and the choice between these two functionals, and not the choice of how to divide space.

| Element | First run (e) | Lighter settings (e) | HSE06 (e) | ± |
| --- | --- | --- | --- | --- |
| Zn | +1.420 | +1.422 | +1.437 | 0.015 |
| B | +2.448 | +2.440 | +2.420 | 0.022 |
| P | +3.759 | +3.743 | +3.731 | 0.020 |
| O | -1.499 | -1.495 | -1.494 | 0.004 |

Hirshfeld's rule divides space otherwise. It shares the density at each point among the atoms in proportion to their free, neutral densities, and usually gives smaller charges. Here it was applied to the smooth valence density of the first run.

```
* Integrated atomic properties
# Integrable properties 1 to 4
# Id   cp   ncp   Name  Z   mult     Volume            Pop             Lap          electrons
  1    1    1      B    5   --   6.05065865E+01  4.75688091E+00  4.81522262E+00  2.77711252E+00
  2    2    2      B    5   --   6.13076523E+01  4.75381615E+00  4.81809914E+00  2.77583279E+00
  3    3    3      B    5   --   6.12624174E+01  4.75411159E+00  4.81419982E+00  2.77578270E+00
  4    4    4      O    8   --   6.04564027E+01  8.29900004E+00 -2.36452296E+00  6.29386765E+00
  5    5    5      O    8   --   5.84492270E+01  8.27758678E+00 -2.41590148E+00  6.27857472E+00
  6    6    6      O    8   --   5.57728829E+01  8.26508742E+00 -2.46576444E+00  6.24727534E+00
  7    7    7      O    8   --   5.13009884E+01  8.19594250E+00 -2.94310639E+00  6.19706663E+00
  8    8    8      O    8   --   5.68727139E+01  8.23876651E+00 -2.84141252E+00  6.21602348E+00
  9    9    9      O    8   --   5.66680247E+01  8.22793649E+00 -2.85825828E+00  6.21191304E+00
  10   10   10     O    8   --   5.73436144E+01  8.28258954E+00 -2.47552634E+00  6.25872000E+00
  11   11   11     O    8   --   6.11669464E+01  8.37520291E+00 -2.35387208E+00  6.29381947E+00
  12   12   12     O    8   --   5.45600419E+01  8.29322020E+00 -2.49315498E+00  6.25531406E+00
  13   13   13     O    8   --   6.24199688E+01  8.29453904E+00 -2.33300793E+00  6.28954954E+00
  14   14   14     O    8   --   5.98069132E+01  8.21660860E+00 -2.81468508E+00  6.19694758E+00
  15   15   15     O    8   --   5.47104404E+01  8.25126111E+00 -2.46975974E+00  6.24517849E+00
  16   16   16     O    8   --   6.10594761E+01  8.28961216E+00 -2.30437484E+00  6.28829482E+00
  17   17   17     O    8   --   5.86256621E+01  8.29960571E+00 -2.39466446E+00  6.28180060E+00
  18   18   18     O    8   --   5.98172407E+01  8.35206759E+00 -2.40477193E+00  6.26848979E+00
  19   19   19     O    8   --   5.16379780E+01  8.21382358E+00 -2.94327076E+00  6.19673773E+00
  20   20   20     O    8   --   5.73487578E+01  8.23984174E+00 -2.84683574E+00  6.21361788E+00
  21   21   21     O    8   --   5.08945071E+01  8.21001672E+00 -2.93172996E+00  6.19409573E+00
  22   22   22     O    8   --   5.52064924E+01  8.28823832E+00 -2.49919876E+00  6.26351877E+00
  23   23   23     O    8   --   6.29602944E+01  8.32418596E+00 -2.32538369E+00  6.29345641E+00
  24   24   24     O    8   --   5.58257527E+01  8.27573976E+00 -2.47450391E+00  6.25841331E+00
  25   25   25     O    8   --   5.69601713E+01  8.27828021E+00 -2.47820403E+00  6.26775135E+00
  26   26   26     O    8   --   5.99771764E+01  8.22459599E+00 -2.81014763E+00  6.19616583E+00
  27   27   27     O    8   --   5.72720526E+01  8.31364230E+00 -2.42677935E+00  6.26828349E+00
  28   28   28     O    8   --   5.92518101E+01  8.31461705E+00 -2.33757654E+00  6.28897214E+00
  29   29   29     O    8   --   6.21246760E+01  8.31355106E+00 -2.28901122E+00  6.28948484E+00
  30   30   30     O    8   --   5.84073838E+01  8.30017213E+00 -2.39515185E+00  6.26782938E+00
  31   31   31     O    8   --   5.20236456E+01  8.21801080E+00 -2.93507421E+00  6.19861485E+00
  32   32   32     O    8   --   5.07146138E+01  8.20479713E+00 -2.92937823E+00  6.19544490E+00
  33   33   33     O    8   --   5.08089801E+01  8.20714563E+00 -2.92411901E+00  6.19469757E+00
  34   34   34     O    8   --   5.87209741E+01  8.28931092E+00 -2.45647513E+00  6.26231592E+00
  35   35   35     O    8   --   6.22614582E+01  8.28857053E+00 -2.27595893E+00  6.28567988E+00
  36   36   36     O    8   --   5.78756636E+01  8.26807863E+00 -2.46784017E+00  6.25839620E+00
  37   37   37     O    8   --   6.37277428E+01  8.29638849E+00 -2.29954158E+00  6.29315330E+00
  38   38   38     O    8   --   6.03041078E+01  8.21635660E+00 -2.82078543E+00  6.19490474E+00
  39   39   39     O    8   --   5.43402989E+01  8.29260821E+00 -2.48247101E+00  6.24759457E+00
  40   40   40     P    15  --   1.03546502E+02  1.43344738E+01  6.25844570E+00  4.54508016E+00
  41   41   41     P    15  --   1.00871014E+02  1.45203393E+01  6.25207554E+00  4.59772777E+00
  42   42   42     P    15  --   9.99867661E+01  1.47166003E+01  6.26991883E+00  4.59310353E+00
  43   43   43     P    15  --   1.02968258E+02  1.46305653E+01  6.26830663E+00  4.54772498E+00
  44   44   44     P    15  --   1.02121527E+02  1.48249164E+01  6.27962611E+00  4.59696463E+00
  45   45   45     P    15  --   9.94137417E+01  1.43350610E+01  6.20625781E+00  4.60290940E+00
  46   46   46     P    15  --   1.05316595E+02  1.43737913E+01  6.26917236E+00  4.54330529E+00
  47   47   47     P    15  --   9.98991845E+01  1.43924751E+01  6.18761048E+00  4.60410853E+00
  48   48   48     P    15  --   9.93374331E+01  1.44627065E+01  6.19584619E+00  4.60435614E+00
  49   49   49     Zn   30  --   1.19544855E+02  2.83552773E+01  2.34496335E+00  1.15066162E+01
  50   50   50     Zn   30  --   1.22107463E+02  3.01349735E+01  2.30518515E+00  1.14976610E+01
  51   51   51     Zn   30  --   1.09829747E+02  3.10407911E+01  2.39816313E+00  1.14943398E+01
  52   52   52     Zn   30  --   1.15960219E+02  2.89234235E+01  2.53138048E+00  1.15120964E+01
  53   53   53     Zn   30  --   1.20028304E+02  2.85889980E+01  2.41957840E+00  1.15105954E+01
  54   54   54     Zn   30  --   1.10429916E+02  2.85323805E+01  2.42197757E+00  1.14918746E+01
  55   55   55     Zn   30  --   1.21432981E+02  3.01516294E+01  2.36886200E+00  1.14895371E+01
  56   56   56     Zn   30  --   1.21763751E+02  2.84677064E+01  2.44287442E+00  1.14909104E+01
  57   57   57     Zn   30  --   1.11637662E+02  2.83723861E+01  2.41445486E+00  1.14903988E+01
------------------------------------------------------------------------------------------------
  Sum                            4.21694766E+03  7.05160302E+02 -9.76121406E-11  3.78000002E+02
```

critic2 took 26.2 s, reading the grids included, with 16 threads (Intel(R) Xeon(R) Processor).

| Element | Valence | Mean N | Hirshfeld charge (e) | Bader charge (e) |
| --- | --- | --- | --- | --- |
| Zn | 12 | 11.498 | +0.502 | +1.420 |
| B | 3 | 2.776 | +0.224 | +2.448 |
| P | 5 | 4.582 | +0.418 | +3.759 |
| O | 6 | 6.249 | -0.249 | -1.499 |

The nominal charges are oxidation states that were assumed with the composition, and not calculated, so they need not be this structure's. Against them the mean Bader charges are Zn +1.42 for +2 (71%), B +2.45 for +3 (82%), P +3.76 for +5 (75%) and O -1.50 for -2 (75%).

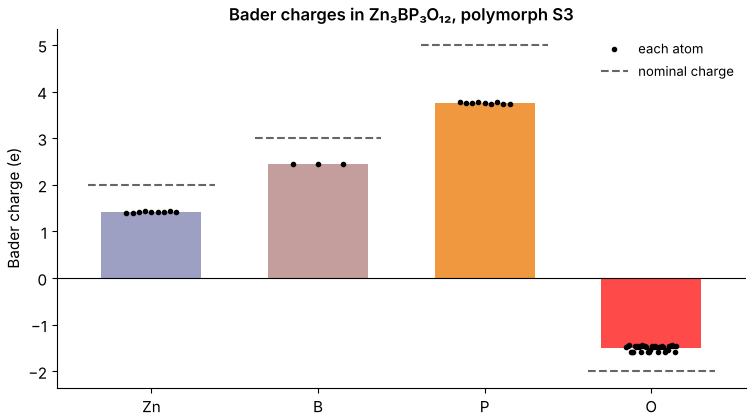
The Bader charge of each atom (dots) and each element's mean (bars), with the assumed nominal charges (dashed).

Neighbours are pairs with no third atom in the sphere that they span, and within 1.2 times either atom's nearest distance, with each distance scaled by the two covalent radii. A contact with under a fifth of the density of the densest one between the same elements is left out, as is one whose line dips twice. Along each pair's straight line the density of all electrons was interpolated, and its least value found. That lies close to the bond critical point of an unbent bond. It is low where closed shells touch, and higher where electrons are shared. Its place divides the distance into two radii.

| Pair | Distance (Å) | In the cell | Least density (e/Å³) | First radius (Å) | Second radius (Å) |
| --- | --- | --- | --- | --- | --- |
| P1–O27 | 1.490 | 1 | 1.653 | 0.61 | 0.88 |
| P4–O24 | 1.495 | 1 | 1.643 | 0.61 | 0.88 |
| P9–O25 | 1.504 | 1 | 1.635 | 0.62 | 0.89 |
| P7–O15 | 1.505 | 1 | 1.614 | 0.62 | 0.89 |
| P2–O8 | 1.506 | 1 | 1.612 | 0.62 | 0.89 |
| P3–O1 | 1.507 | 1 | 1.606 | 0.62 | 0.89 |
| P8–O32 | 1.510 | 1 | 1.613 | 0.62 | 0.89 |
| P6–O13 | 1.513 | 1 | 1.602 | 0.62 | 0.89 |
| P5–O20 | 1.516 | 1 | 1.567 | 0.62 | 0.89 |
| P8–O26 | 1.516 | 1 | 1.592 | 0.62 | 0.89 |
| P5–O14 | 1.519 | 1 | 1.582 | 0.61 | 0.91 |
| P6–O34 | 1.519 | 1 | 1.589 | 0.61 | 0.91 |
| P9–O10 | 1.519 | 1 | 1.582 | 0.62 | 0.90 |
| P2–O2 | 1.523 | 1 | 1.563 | 0.61 | 0.91 |
| P3–O22 | 1.526 | 1 | 1.553 | 0.61 | 0.92 |
| P7–O36 | 1.530 | 1 | 1.534 | 0.61 | 0.92 |
| P6–O21 | 1.532 | 1 | 1.537 | 0.61 | 0.92 |
| P4–O3 | 1.537 | 1 | 1.515 | 0.61 | 0.92 |
| P8–O31 | 1.538 | 1 | 1.519 | 0.62 | 0.92 |
| P5–O19 | 1.539 | 1 | 1.507 | 0.62 | 0.92 |
| P1–O12 | 1.542 | 1 | 1.498 | 0.62 | 0.93 |
| P1–O11 | 1.543 | 1 | 1.467 | 0.62 | 0.93 |
| P7–O35 | 1.543 | 1 | 1.466 | 0.62 | 0.93 |
| P4–O23 | 1.545 | 1 | 1.463 | 0.62 | 0.93 |
| P3–O9 | 1.546 | 1 | 1.482 | 0.62 | 0.93 |
| P9–O33 | 1.550 | 1 | 1.479 | 0.62 | 0.93 |
| P7–O16 | 1.558 | 1 | 1.419 | 0.62 | 0.93 |
| P2–O7 | 1.560 | 1 | 1.441 | 0.62 | 0.94 |
| P4–O4 | 1.560 | 1 | 1.410 | 0.62 | 0.94 |
| P1–O28 | 1.561 | 1 | 1.410 | 0.62 | 0.94 |
| P3–O6 | 1.569 | 1 | 1.391 | 0.63 | 0.94 |
| P2–O5 | 1.573 | 1 | 1.381 | 0.63 | 0.94 |
| P5–O17 | 1.575 | 1 | 1.368 | 0.63 | 0.94 |
| P9–O30 | 1.608 | 1 | 1.277 | 0.64 | 0.96 |
| P6–O18 | 1.618 | 1 | 1.245 | 0.65 | 0.97 |
| P8–O29 | 1.619 | 1 | 1.242 | 0.65 | 0.97 |
| B3–O17 | 1.434 | 1 | 1.199 | 0.46 | 0.98 |
| B1–O23 | 1.448 | 1 | 1.136 | 0.46 | 0.98 |
| B1–O6 | 1.449 | 1 | 1.146 | 0.46 | 0.99 |
| B2–O5 | 1.450 | 1 | 1.148 | 0.46 | 0.99 |
| B2–O35 | 1.450 | 1 | 1.123 | 0.46 | 0.99 |
| B3–O11 | 1.450 | 1 | 1.124 | 0.46 | 0.99 |
| B1–O4 | 1.473 | 1 | 1.059 | 0.47 | 1.00 |
| B2–O16 | 1.479 | 1 | 1.043 | 0.47 | 1.01 |
| B3–O28 | 1.479 | 1 | 1.046 | 0.47 | 1.01 |
| B2–O18 | 1.494 | 1 | 1.021 | 0.48 | 1.02 |
| B1–O29 | 1.501 | 1 | 1.005 | 0.48 | 1.02 |
| B3–O30 | 1.511 | 1 | 0.973 | 0.48 | 1.03 |
| Zn5–O15 | 1.900 | 1 | 0.666 | 0.93 | 0.97 |
| Zn9–O20 | 1.901 | 1 | 0.672 | 0.93 | 0.97 |
| Zn8–O27 | 1.910 | 1 | 0.639 | 0.94 | 0.97 |
| Zn7–O26 | 1.923 | 1 | 0.651 | 0.94 | 0.98 |
| Zn3–O32 | 1.927 | 1 | 0.647 | 0.94 | 0.98 |
| Zn6–O13 | 1.927 | 1 | 0.644 | 0.94 | 0.98 |
| Zn4–O24 | 1.930 | 1 | 0.610 | 0.95 | 0.98 |
| Zn1–O2 | 1.934 | 1 | 0.635 | 0.95 | 0.99 |
| Zn1–O12 | 1.938 | 1 | 0.621 | 0.95 | 0.99 |
| Zn3–O1 | 1.947 | 1 | 0.598 | 0.95 | 0.99 |
| Zn7–O36 | 1.948 | 1 | 0.598 | 0.95 | 0.99 |
| Zn2–O3 | 1.949 | 1 | 0.603 | 0.96 | 0.99 |
| Zn2–O10 | 1.949 | 1 | 0.613 | 0.96 | 0.99 |
| Zn6–O8 | 1.950 | 1 | 0.593 | 0.96 | 0.99 |
| Zn4–O14 | 1.955 | 1 | 0.607 | 0.96 | 1.00 |
| Zn9–O25 | 1.959 | 1 | 0.592 | 0.96 | 1.00 |
| Zn8–O34 | 1.962 | 1 | 0.599 | 0.96 | 1.00 |
| Zn5–O9 | 1.974 | 1 | 0.576 | 0.97 | 1.01 |
| Zn5–O22 | 1.978 | 1 | 0.573 | 0.97 | 1.01 |
| Zn1–O7 | 1.997 | 1 | 0.551 | 0.98 | 1.02 |
| Zn8–O21 | 1.998 | 1 | 0.545 | 0.98 | 1.02 |
| Zn4–O19 | 2.008 | 1 | 0.531 | 0.98 | 1.02 |
| Zn1–O9 | 2.013 | 1 | 0.522 | 0.99 | 1.03 |
| Zn2–O33 | 2.022 | 1 | 0.522 | 0.97 | 1.05 |
| Zn2–O7 | 2.022 | 1 | 0.514 | 0.99 | 1.03 |
| Zn5–O19 | 2.029 | 1 | 0.501 | 0.99 | 1.03 |
| Zn7–O31 | 2.030 | 1 | 0.512 | 0.99 | 1.04 |
| Zn3–O12 | 2.043 | 1 | 0.491 | 1.00 | 1.04 |
| Zn6–O3 | 2.077 | 1 | 0.454 | 1.00 | 1.08 |
| Zn9–O36 | 2.088 | 1 | 0.444 | 1.00 | 1.09 |
| Zn7–O33 | 2.096 | 1 | 0.429 | 1.03 | 1.07 |
| Zn4–O21 | 2.120 | 1 | 0.402 | 1.04 | 1.08 |
| Zn9–O30 | 2.143 | 1 | 0.387 | 1.03 | 1.11 |
| Zn8–O31 | 2.145 | 1 | 0.379 | 1.05 | 1.09 |
| Zn6–O18 | 2.146 | 1 | 0.383 | 1.03 | 1.12 |
| Zn3–O29 | 2.148 | 1 | 0.381 | 1.03 | 1.12 |
| Zn4–O22 | 2.248 | 1 | 0.291 | 1.10 | 1.15 |

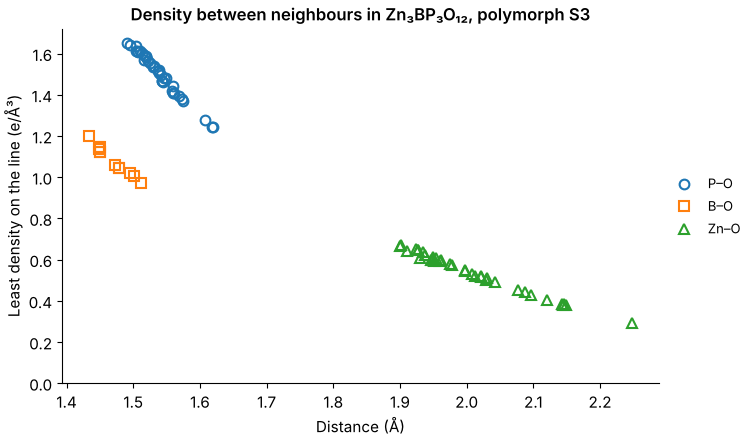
The least electron density on the straight line between each pair of neighbours, against their distance.

This is the density in e/Å³ along the densest contact of each pair of elements, against the share of the way from the first atom to the second.

| Share | P–O, 1.49 Å | B–O, 1.43 Å | Zn–O, 1.90 Å |
| --- | --- | --- | --- |
| 0.15 | 46.6 | 10.1 | 46.1 |
| 0.20 | 19 | 3.43 | 22.7 |
| 0.25 | 7.41 | 1.64 | 9.75 |
| 0.30 | 3.24 | 1.23 | 4.18 |
| 0.35 | 1.94 | 1.22 | 1.93 |
| 0.40 | 1.66 | 1.34 | 1.05 |
| 0.45 | 1.73 | 1.54 | 0.731 |
| 0.50 | 1.96 | 1.83 | 0.676 |
| 0.55 | 2.31 | 2.21 | 0.785 |
| 0.60 | 2.76 | 2.73 | 1.05 |
| 0.65 | 3.37 | 3.43 | 1.52 |
| 0.70 | 4.16 | 4.33 | 2.25 |
| 0.75 | 5.12 | 5.41 | 3.34 |
| 0.80 | 6.26 | 6.73 | 4.83 |
| 0.85 | 9.17 | 10.3 | 6.69 |

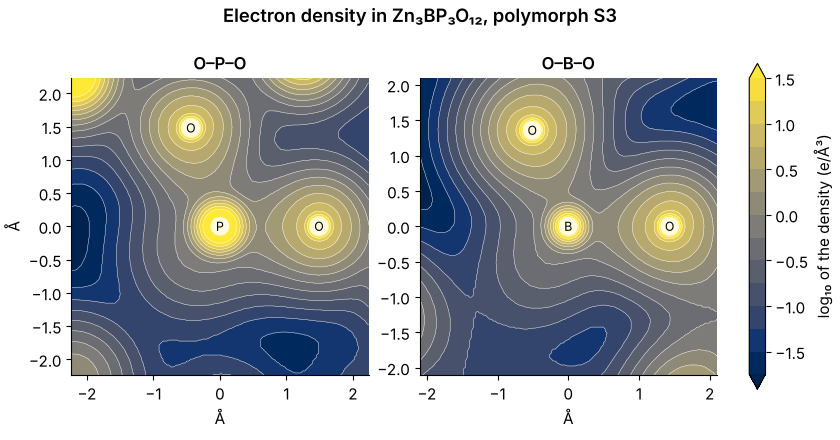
The density of all electrons in planes through O–P–O and O–B–O, with contours a quarter of a decade apart. Atoms within 0.35 Å of a plane are labelled.

The electron localisation function, ELF, is near 1 where electrons pair, 0.5 in a uniform gas, and near 0 between closed shells. It was found from the smooth valence orbitals on a grid of 28×80×80 points, so it is only qualitative near a nucleus, and means nothing inside the cores. These are its values along the same lines.

| Share | P–O | B–O | Zn–O |
| --- | --- | --- | --- |
| 0.25 | 0.27 | 0.42 | 0.02 |
| 0.30 | 0.48 | 0.65 | 0.07 |
| 0.35 | 0.65 | 0.79 | 0.12 |
| 0.40 | 0.75 | 0.85 | 0.15 |
| 0.45 | 0.81 | 0.89 | 0.17 |
| 0.50 | 0.83 | 0.89 | 0.24 |
| 0.55 | 0.84 | 0.89 | 0.44 |
| 0.60 | 0.83 | 0.87 | 0.69 |
| 0.65 | 0.80 | 0.84 | 0.82 |
| 0.70 | 0.75 | 0.79 | 0.84 |
| 0.75 | 0.66 | 0.70 | 0.81 |

| Pair | Mean ELF where the density is least |
| --- | --- |
| P–O | 0.80 |
| B–O | 0.68 |
| Zn–O | 0.17 |

Only the outer shell of B counts in this ELF, which raises it beside that element even where a bond is ionic. A high value there doesn't show covalent bonding.

Its maxima above 0.6 that lie over 0.45 Å from every nucleus mark bonding pairs, lone pairs, or the closed outer shell of an anion or a cation. One this close to a heavy atom can lie inside its core. In a void with almost no density the function is unreliable. Those over 0.5 Å beyond the nearest atom's covalent radius aren't listed. This is the highest beside each site.

| Nearest site | ELF | Fractional position | Distance (Å) | Next nearest | Its distance (Å) |
| --- | --- | --- | --- | --- | --- |
| O11 | 0.89 | 0.179 0.488 0.725 | 0.70 | B3 | 0.76 |
| O35 | 0.89 | 0.857 0.825 0.388 | 0.70 | B2 | 0.76 |
| O23 | 0.89 | 0.500 0.125 0.025 | 0.70 | B1 | 0.76 |
| O5 | 0.89 | 0.821 0.725 0.225 | 0.61 | B2 | 1.85 |
| O17 | 0.89 | 0.143 0.412 0.562 | 0.58 | B3 | 1.76 |
| O29 | 0.89 | 0.429 0.162 0.938 | 0.70 | B1 | 0.80 |
| O6 | 0.89 | 0.500 0.225 0.038 | 0.71 | B1 | 0.74 |
| O28 | 0.89 | 0.929 0.512 0.700 | 0.71 | B3 | 0.78 |
| B2 | 0.89 | 0.750 0.800 0.288 | 0.71 | O5 | 0.74 |
| O18 | 0.89 | 0.821 0.900 0.338 | 0.73 | B2 | 0.77 |
| O4 | 0.89 | 0.000 0.150 0.962 | 0.58 | B1 | 1.81 |
| O16 | 0.89 | 0.393 0.888 0.362 | 0.64 | B2 | 1.84 |
| O30 | 0.89 | 0.393 0.638 0.725 | 0.62 | B3 | 1.76 |
| B1 | 0.89 | 0.250 0.150 0.000 | 0.72 | O4 | 0.76 |
| O34 | 0.88 | 0.750 0.062 0.550 | 0.60 | P6 | 1.88 |
| O32 | 0.88 | 0.929 0.200 0.712 | 0.58 | P8 | 1.89 |
| O13 | 0.88 | 0.571 0.112 0.275 | 0.60 | P6 | 1.88 |
| O26 | 0.88 | 0.000 0.962 0.800 | 0.59 | P8 | 1.94 |
| O10 | 0.88 | 0.107 0.712 0.912 | 0.61 | P9 | 1.95 |
| O25 | 0.88 | 0.857 0.812 0.688 | 0.60 | P9 | 1.92 |
| O14 | 0.88 | 0.500 0.325 0.500 | 0.60 | P5 | 1.89 |
| O7 | 0.88 | 0.536 0.675 0.975 | 0.57 | P2 | 1.87 |
| O33 | 0.88 | 0.429 0.888 0.838 | 0.60 | P9 | 1.85 |
| O20 | 0.88 | 0.643 0.550 0.425 | 0.61 | P5 | 1.83 |
| O8 | 0.88 | 0.321 0.850 0.075 | 0.59 | P2 | 1.83 |
| O9 | 0.88 | 0.679 0.538 0.150 | 0.60 | P3 | 1.86 |
| O2 | 0.88 | 0.286 0.588 0.125 | 0.63 | P2 | 1.85 |
| O31 | 0.88 | 0.250 0.038 0.625 | 0.62 | P8 | 1.90 |
| O1 | 0.88 | 0.214 0.438 0.000 | 0.61 | P3 | 1.80 |
| O19 | 0.87 | 0.857 0.375 0.312 | 0.58 | P5 | 1.88 |
| O21 | 0.87 | 0.036 0.212 0.462 | 0.57 | P6 | 1.80 |
| O22 | 0.87 | 0.393 0.400 0.262 | 0.63 | P3 | 1.93 |
| O15 | 0.87 | 0.286 0.625 0.425 | 0.60 | P7 | 1.81 |
| O24 | 0.87 | 0.964 0.125 0.238 | 0.61 | P4 | 1.85 |
| O3 | 0.87 | 0.036 0.950 0.038 | 0.60 | P4 | 1.84 |
| O12 | 0.87 | 0.643 0.412 0.900 | 0.58 | P1 | 1.80 |
| O27 | 0.87 | 0.536 0.275 0.725 | 0.63 | P1 | 1.79 |
| O36 | 0.86 | 0.536 0.788 0.562 | 0.58 | Zn9 | 1.70 |

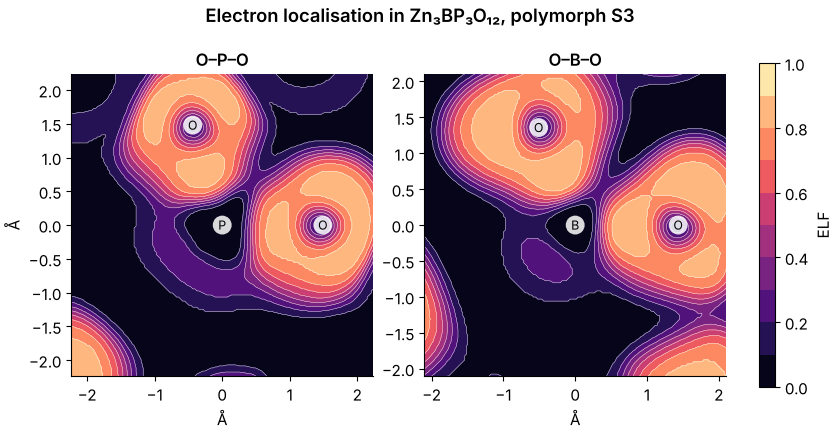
The electron localisation function of the valence electrons in planes through O–P–O and O–B–O. Atoms within 0.35 Å of a plane are labelled, and values inside their cores mean nothing. Any specks or ragged edges where the density is low are numerical noise.

VASP averages an electron's electrostatic energy in the smooth density over a small sphere round each nucleus. Between atoms of one element, a lower energy tends to bind the core electrons more tightly. It isn't a core level, which also feels exchange and correlation, and the true shape of the atom's own shells inside its sphere. So calculated core levels can split by more or less. These are VASP's values in eV, with the atoms in order of atomic number.

```
 average (electrostatic) potential at core
       1 -30.5870       2 -30.5788       3 -30.5249       4-119.4889       5-119.7358
       6-120.3938       7-120.7934       8-120.4403       9-120.4868      10-120.2770
      11-119.4742      12-120.1659      13-119.6812      14-120.6446      15-120.4636
      16-119.3372      17-119.2925      18-119.8931      19-120.7841      20-120.2507
      21-120.8431      22-119.7353      23-119.3739      24-119.7925      25-119.7974
      26-120.6788      27-119.7405      28-119.4443      29-119.4754      30-119.7280
      31-120.7546      32-120.8856      33-120.9169      34-119.9513      35-119.4270
      36-120.2356      37-119.3473      38-120.6838      39-120.3215      40-135.7051
      41-135.2473      42-135.2354      43-135.7118      44-134.9284      45-135.0476
      46-135.7463      47-135.1487      48-135.2862      49 -68.4889      50 -68.5718
      51 -68.5921      52 -67.9658      53 -68.2164      54 -68.5628      55 -68.4682
      56 -68.1887      57 -68.5737
```

| Site | Energy at the core (eV) | Below the element's mean (eV) | Madelung potential of the Bader charges (V) | Of the nominal charges (V) |
| --- | --- | --- | --- | --- |
| Zn1 | -68.489 | +0.09 | -17.94 | -25.05 |
| Zn2 | -68.572 | +0.17 | -17.52 | -24.52 |
| Zn3 | -68.592 | +0.19 | -17.05 | -23.60 |
| Zn4 | -67.966 | -0.44 | -19.35 | -26.79 |
| Zn5 | -68.216 | -0.19 | -18.61 | -25.80 |
| Zn6 | -68.563 | +0.16 | -17.10 | -23.58 |
| Zn7 | -68.468 | +0.07 | -18.15 | -25.47 |
| Zn8 | -68.189 | -0.21 | -18.75 | -26.18 |
| Zn9 | -68.574 | +0.17 | -17.21 | -23.76 |
| B1 | -30.587 | +0.02 | -33.44 | -41.33 |
| B2 | -30.579 | +0.02 | -33.43 | -41.33 |
| B3 | -30.525 | -0.04 | -33.52 | -41.47 |
| P1 | -135.705 | +0.37 | -44.09 | -58.33 |
| P2 | -135.247 | -0.09 | -43.85 | -58.43 |
| P3 | -135.235 | -0.10 | -44.09 | -58.69 |
| P4 | -135.712 | +0.37 | -44.09 | -58.23 |
| P5 | -134.928 | -0.41 | -44.38 | -59.30 |
| P6 | -135.048 | -0.29 | -43.80 | -58.97 |
| P7 | -135.746 | +0.41 | -44.11 | -58.33 |
| P8 | -135.149 | -0.19 | -43.56 | -58.71 |
| P9 | -135.286 | -0.05 | -43.60 | -58.44 |
| O1 | -119.489 | -0.59 | +21.58 | +29.19 |
| O2 | -119.736 | -0.34 | +21.42 | +29.23 |
| O3 | -120.394 | +0.32 | +21.45 | +29.46 |
| O4 | -120.793 | +0.72 | +27.71 | +35.26 |
| O5 | -120.440 | +0.36 | +26.64 | +34.07 |
| O6 | -120.487 | +0.41 | +26.87 | +34.22 |
| O7 | -120.277 | +0.20 | +21.17 | +29.22 |
| O8 | -119.474 | -0.60 | +21.54 | +29.20 |
| O9 | -120.166 | +0.09 | +21.31 | +29.24 |
| O10 | -119.681 | -0.39 | +21.34 | +29.10 |
| O11 | -120.645 | +0.57 | +26.41 | +33.59 |
| O12 | -120.464 | +0.39 | +21.53 | +29.61 |
| O13 | -119.337 | -0.74 | +20.94 | +28.42 |
| O14 | -119.293 | -0.78 | +20.76 | +27.95 |
| O15 | -119.893 | -0.18 | +21.93 | +29.66 |
| O16 | -120.784 | +0.71 | +27.70 | +35.26 |
| O17 | -120.251 | +0.17 | +26.60 | +33.73 |
| O18 | -120.843 | +0.77 | +26.00 | +33.58 |
| O19 | -119.735 | -0.34 | +20.90 | +28.31 |
| O20 | -119.374 | -0.70 | +21.46 | +29.01 |
| O21 | -119.793 | -0.28 | +20.70 | +28.05 |
| O22 | -119.797 | -0.28 | +21.44 | +29.00 |
| O23 | -120.679 | +0.60 | +26.41 | +33.59 |
| O24 | -119.740 | -0.34 | +21.97 | +29.51 |
| O25 | -119.444 | -0.63 | +20.97 | +28.45 |
| O26 | -119.475 | -0.60 | +20.99 | +28.54 |
| O27 | -119.728 | -0.35 | +21.83 | +29.27 |
| O28 | -120.755 | +0.68 | +27.59 | +35.14 |
| O29 | -120.886 | +0.81 | +25.91 | +33.58 |
| O30 | -120.917 | +0.84 | +25.92 | +33.67 |
| O31 | -119.951 | -0.12 | +20.74 | +28.18 |
| O32 | -119.427 | -0.65 | +21.00 | +28.52 |
| O33 | -120.236 | +0.16 | +20.97 | +28.84 |
| O34 | -119.347 | -0.73 | +20.84 | +28.07 |
| O35 | -120.684 | +0.61 | +26.49 | +33.65 |
| O36 | -120.322 | +0.25 | +21.40 | +29.20 |

The Madelung potentials are Ewald sums over point charges at the other nuclei. A higher one binds electrons more tightly, but it leaves out the atom's own charge and the shapes of its neighbours, so it need not follow small shifts. Their energy, E = ½ Σ qV, is -28.18 eV per atom with the Bader charges and -49.69 with the nominal ones.

## Thermal expansion and heat capacity of polymorph S3

The phonons here are calculated in the learned interatomic potential that was used for the structure search.

A harmonic crystal doesn't expand. A real one does because its frequencies change with strain, so that straining it can lower the phonons' free energy at the cost of some elastic energy. Two routes are taken. The first expands to first order about the static structure, which gives every direction. The second finds the least of the free energy over several volumes, which also gives the bulk modulus against temperature, but it keeps the static shape of the cell at each volume. Neither includes the change of frequency that the phonons' own amplitudes bring.

Polymorph S3's values are those of ordering S2 (P1, 57 atoms) alone. It stands for 100% of the weight at 300 K, which is its own and that of any other orderings that weren't calculated and are assigned to it. It is periodic, so disorder among the sites isn't included.

### Polymorph S3

The ordering (P1, 57 atoms) was taken from DFT and relaxed again in the learned potential, since phonons need a structure at rest in the forces that are used. Its volume went from 10.963 to 11.032 Å³ per atom, a change of 0.6%, and the furthest that an atom moved within the cell was 0.052 Å. The conventional cell is then a = 4.496, b = 12.237 and c = 12.256 Å, with α = 104.4°, β = 99.1° and γ = 100.0°.

The force constants come from moving each of the 57 atoms of the primitive cell by ±0.02 Å along three axes, in a supercell of 2964 atoms. On a mesh of 12×4×4 wave vectors, which avoids Γ, the frequencies reach 39.06 THz and average 15.88 THz. The lowest is 0.41 THz, so none is imaginary.

The mesh's modes are spread as follows, per atom of the crystal. Each mode is divided among the elements by their shares of its kinetic energy.

| Frequency (THz) | All | B | O | P | Zn |
| --- | --- | --- | --- | --- | --- |
| 0.00 to 1.30 | 0.0108 | 0.0002 | 0.0039 | 0.0018 | 0.0049 |
| 1.30 to 2.60 | 0.1356 | 0.0012 | 0.0421 | 0.0153 | 0.0770 |
| 2.60 to 3.91 | 0.2145 | 0.0021 | 0.0784 | 0.0198 | 0.1143 |
| 3.91 to 5.21 | 0.2482 | 0.0026 | 0.1251 | 0.0245 | 0.0959 |
| 5.21 to 6.51 | 0.2012 | 0.0024 | 0.1028 | 0.0201 | 0.0759 |
| 6.51 to 7.81 | 0.1687 | 0.0011 | 0.1097 | 0.0193 | 0.0386 |
| 7.81 to 9.12 | 0.1014 | 0.0013 | 0.0764 | 0.0131 | 0.0105 |
| 9.12 to 10.42 | 0.0923 | 0.0007 | 0.0681 | 0.0144 | 0.0091 |
| 10.42 to 11.72 | 0.1630 | 0.0020 | 0.1189 | 0.0199 | 0.0223 |
| 11.72 to 13.02 | 0.1323 | 0.0019 | 0.1070 | 0.0129 | 0.0105 |
| 13.02 to 14.32 | 0.1109 | 0.0032 | 0.0941 | 0.0105 | 0.0031 |
| 14.32 to 15.63 | 0.1272 | 0.0042 | 0.1023 | 0.0174 | 0.0033 |
| 15.63 to 16.93 | 0.1327 | 0.0043 | 0.1018 | 0.0245 | 0.0021 |
| 16.93 to 18.23 | 0.1181 | 0.0047 | 0.0872 | 0.0247 | 0.0014 |
| 18.23 to 19.53 | 0.1391 | 0.0046 | 0.1060 | 0.0260 | 0.0025 |
| 19.53 to 20.84 | 0.0620 | 0.0020 | 0.0486 | 0.0104 | 0.0010 |
| 20.84 to 22.14 | 0.0526 | 0.0006 | 0.0366 | 0.0151 | 0.0004 |
| 24.74 to 26.04 | 0.0168 | 0.0071 | 0.0074 | 0.0022 | 0.0000 |
| 26.04 to 27.35 | 0.0762 | 0.0209 | 0.0439 | 0.0112 | 0.0002 |
| 27.35 to 28.65 | 0.0634 | 0.0184 | 0.0393 | 0.0056 | 0.0001 |
| 28.65 to 29.95 | 0.0620 | 0.0195 | 0.0351 | 0.0073 | 0.0001 |
| 29.95 to 31.25 | 0.1051 | 0.0097 | 0.0708 | 0.0245 | 0.0001 |
| 31.25 to 32.56 | 0.0925 | 0.0081 | 0.0593 | 0.0250 | 0.0001 |
| 32.56 to 33.86 | 0.1038 | 0.0140 | 0.0640 | 0.0257 | 0.0001 |
| 33.86 to 35.16 | 0.1246 | 0.0147 | 0.0775 | 0.0323 | 0.0001 |
| 35.16 to 36.46 | 0.0733 | 0.0032 | 0.0445 | 0.0256 | 0.0001 |
| 36.46 to 37.76 | 0.0488 | 0.0025 | 0.0294 | 0.0169 | 0.0001 |
| 37.76 to 39.07 | 0.0230 | 0.0009 | 0.0142 | 0.0079 | 0.0000 |

#### Heat capacity and entropy

With x = hν/kT, a mode adds k·x²eˣ/(eˣ − 1)² to the heat capacity, k[x/(eˣ − 1) − ln(1 − e⁻ˣ)] to the entropy, and hν/2 + kT ln(1 − e⁻ˣ) to the free energy. These are averaged over the mesh, and given per atom. The mean square frequency is 372.85 THz², which corresponds to a Debye temperature of (h/k)·√(5⟨ν²⟩/3) = 1196 K.

| T (K) | Free energy (meV) | Energy (meV) | Entropy (k) | Cv (k) | Cv (J/(g K)) |
| --- | --- | --- | --- | --- | --- |
| 0 | 98.50 | 98.50 | 0.0000 | 0.0000 | 0.0000 |
| 30 | 98.47 | 98.58 | 0.0417 | 0.1147 | 0.0368 |
| 40 | 98.42 | 98.72 | 0.0873 | 0.2086 | 0.0670 |
| 50 | 98.32 | 98.94 | 0.1445 | 0.3089 | 0.0992 |
| 75 | 97.83 | 99.87 | 0.3161 | 0.5491 | 0.1764 |
| 100 | 96.95 | 101.29 | 0.5038 | 0.7616 | 0.2446 |
| 125 | 95.66 | 103.14 | 0.6945 | 0.9512 | 0.3055 |
| 150 | 93.96 | 105.37 | 0.8833 | 1.1220 | 0.3604 |
| 200 | 89.36 | 110.86 | 1.2477 | 1.4161 | 0.4548 |
| 250 | 83.24 | 117.50 | 1.5907 | 1.6593 | 0.5329 |
| 300 | 75.68 | 125.10 | 1.9117 | 1.8623 | 0.5981 |
| 350 | 66.79 | 133.50 | 2.2119 | 2.0317 | 0.6526 |
| 400 | 56.65 | 142.57 | 2.4927 | 2.1726 | 0.6978 |
| 450 | 45.34 | 152.19 | 2.7555 | 2.2893 | 0.7353 |
| 500 | 32.93 | 162.27 | 3.0019 | 2.3859 | 0.7663 |
| 600 | 5.09 | 183.50 | 3.4507 | 2.5329 | 0.8135 |
| 700 | −26.40 | 205.80 | 3.8493 | 2.6358 | 0.8466 |
| 800 | −61.14 | 228.85 | 4.2064 | 2.7097 | 0.8703 |
| 900 | −98.80 | 252.44 | 4.5288 | 2.7639 | 0.8877 |
| 1000 | −139.11 | 276.44 | 4.8222 | 2.8047 | 0.9008 |

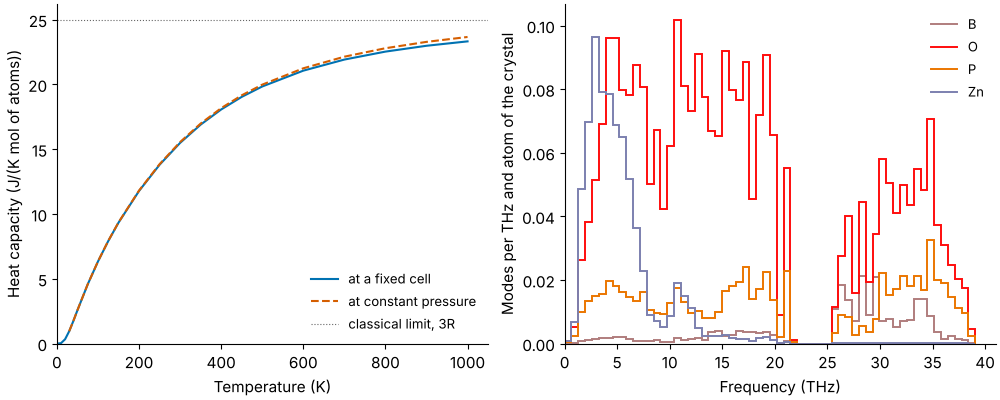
The lattice's heat capacity in S3 (left), and the density of the phonons from which it comes, divided among the elements by their shares of each mode's kinetic energy (right).

#### Stiffness

The cell was strained by ±0.6% in each of the six Voigt directions, with shears as engineering strains, and its atoms were relaxed each time. x, y and z are the Cartesian axes in which the conventional cell's unit vectors are a = (1.000, 0.000, 0.000), b = (−0.174, 0.985, 0.000), c = (−0.158, −0.280, 0.947). Stresses are in GPa, and positive in tension.

| Strain | xx | yy | zz | yz | xz | xy | Energy (meV/atom) | Largest shift (Å) |
| --- | --- | --- | --- | --- | --- | --- | --- | --- |
| +xx | 0.948 | 0.353 | 0.445 | 0.106 | 0.005 | −0.005 | 0.200 | 0.015 |
| −xx | −0.974 | −0.369 | −0.461 | −0.105 | −0.003 | 0.008 | 0.205 | 0.014 |
| +yy | 0.354 | 0.784 | 0.389 | 0.210 | 0.063 | −0.011 | 0.162 | 0.022 |
| −yy | −0.368 | −0.795 | −0.401 | −0.213 | −0.065 | 0.013 | 0.168 | 0.025 |
| +zz | 0.444 | 0.389 | 1.002 | 0.156 | 0.011 | −0.057 | 0.207 | 0.016 |
| −zz | −0.462 | −0.401 | −1.015 | −0.156 | −0.011 | 0.061 | 0.213 | 0.017 |
| +yz | 0.104 | 0.212 | 0.155 | 0.242 | 0.003 | 0.019 | 0.054 | 0.014 |
| −yz | −0.107 | −0.210 | −0.156 | −0.241 | −0.003 | −0.016 | 0.054 | 0.014 |
| +xz | 0.001 | 0.062 | 0.012 | 0.006 | 0.282 | −0.077 | 0.063 | 0.020 |
| −xz | −0.005 | −0.066 | −0.011 | −0.001 | −0.283 | 0.082 | 0.063 | 0.019 |
| +xy | −0.007 | −0.013 | −0.057 | 0.019 | −0.079 | 0.268 | 0.060 | 0.013 |
| −xy | 0.006 | 0.014 | 0.059 | −0.017 | 0.081 | −0.269 | 0.055 | 0.013 |

Each column of the stiffness is the difference between two such stresses over 0.012. So C₁₁ = (0.948 − (−0.974))/0.012 = 160.2 GPa. Making the matrix symmetric and giving it the relaxed structure's symmetry changes no entry by more than 0.2 GPa.

| C (GPa) | xx | yy | zz | yz | xz | xy |
| --- | --- | --- | --- | --- | --- | --- |
| xx | 160.2 | 60.2 | 75.5 | 17.6 | 0.6 | −1.1 |
| yy | 60.2 | 131.5 | 65.9 | 35.2 | 10.7 | −2.2 |
| zz | 75.5 | 65.9 | 168.0 | 26.0 | 1.9 | −9.8 |
| yz | 17.6 | 35.2 | 26.0 | 40.3 | 0.5 | 3.0 |
| xz | 0.6 | 10.7 | 1.9 | 0.5 | 47.1 | −13.3 |
| xy | −1.1 | −2.2 | −9.8 | 3.0 | −13.3 | 44.8 |

Its least eigenvalue is 27.1 GPa, so it resists every strain. Its inverse is the compliance S, and one over the sum of S's upper left nine entries is the static bulk modulus under even pressure, 73.0 GPa.

#### Grüneisen parameters

The force constants were calculated again in each of the twelve strained cells. A mode with eigenvector e and angular frequency ω then has γᵢ = −⟨e|∂D/∂εᵢ|e⟩/(2ω²) = −∂ln ω/∂εᵢ, where D is the dynamical matrix, and its volume parameter is the mean of γ along x, y and z. The optical modes at Γ are these. Modes within 0.005 THz share their mean. No separate long-range electric term is added to the phonons, so the splitting of longitudinal from transverse optical modes is missing at Γ and rough near it.

| Mode | THz | Mostly | γ xx | γ yy | γ zz | γ volume |
| --- | --- | --- | --- | --- | --- | --- |
| 4 | 1.15 | Zn 49% | −1.90 | −4.95 | −5.01 | −3.95 |
| 5 | 1.49 | Zn 51% | 1.96 | 0.39 | 1.96 | 1.44 |
| 6 | 2.01 | Zn 63% | −0.29 | −0.54 | −1.36 | −0.73 |
| 7 | 2.06 | Zn 62% | 1.33 | −0.19 | −0.18 | 0.32 |
| 8 | 2.21 | Zn 57% | −0.50 | 0.25 | −1.31 | −0.52 |
| 9 | 2.36 | Zn 54% | 0.09 | 1.04 | −0.99 | 0.05 |
| 10 | 2.43 | Zn 50% | 0.68 | −0.36 | −0.15 | 0.06 |
| 11 | 2.53 | Zn 63% | 0.86 | 1.17 | 0.26 | 0.76 |
| 12 | 2.68 | Zn 57% | −0.38 | 0.45 | −0.57 | −0.17 |
| 13 | 2.88 | Zn 61% | 0.30 | −0.91 | 0.38 | −0.07 |
| 14 | 2.91 | Zn 66% | 0.00 | 0.33 | −0.03 | 0.10 |
| 15 | 2.94 | Zn 57% | 0.43 | −0.13 | −0.16 | 0.05 |
| 16 | 3.23 | Zn 64% | 1.26 | 0.97 | 0.48 | 0.90 |
| 17 | 3.31 | O 50% | −0.10 | 0.95 | 0.07 | 0.31 |
| 18 | 3.54 | O 61% | 0.21 | −0.12 | −0.77 | −0.23 |
| 19 | 3.60 | Zn 56% | 0.59 | 1.68 | 0.88 | 1.05 |
| 20 | 3.63 | O 51% | 1.20 | 0.83 | −0.26 | 0.59 |
| 21 | 3.89 | O 49% | 0.38 | 0.41 | −0.15 | 0.21 |
| 22 | 4.05 | Zn 50% | 1.66 | 1.89 | 0.98 | 1.51 |
| 23 | 4.07 | O 48% | 1.08 | 1.12 | 0.80 | 1.00 |
| 24 | 4.13 | Zn 46% | 1.63 | 1.38 | 1.67 | 1.56 |
| 25 | 4.23 | Zn 55% | 1.03 | 1.03 | 1.35 | 1.13 |
| 26 | 4.37 | O 51% | 1.10 | −0.18 | 0.63 | 0.52 |
| 27 | 4.38 | O 51% | 1.44 | 1.35 | 0.67 | 1.15 |
| 28 | 4.56 | O 51% | 0.95 | 0.63 | 0.11 | 0.57 |
| 29 | 4.62 | Zn 56% | 0.85 | 1.99 | 0.69 | 1.17 |
| 30 | 4.69 | O 46% | 1.32 | 1.43 | 1.35 | 1.37 |
| 31 | 4.74 | O 59% | 1.02 | 0.91 | 0.71 | 0.88 |
| 32 | 4.76 | O 58% | 0.81 | 0.68 | −0.19 | 0.43 |
| 33 | 4.88 | O 45% | 1.97 | 1.41 | 1.54 | 1.64 |
| 34 | 4.95 | O 62% | 0.74 | 0.84 | 0.02 | 0.53 |
| 35 | 5.07 | O 56% | 0.66 | 0.52 | 0.18 | 0.45 |
| 36 | 5.20 | O 68% | 0.64 | 0.21 | 0.28 | 0.38 |
| 37 | 5.26 | O 59% | 0.76 | 0.79 | 0.45 | 0.67 |
| 38 | 5.36 | Zn 47% | 0.61 | 0.77 | 0.42 | 0.60 |
| 39 | 5.55 | O 64% | 0.63 | 0.75 | 0.61 | 0.66 |
| 40 | 5.59 | O 49% | 0.76 | 0.97 | 0.70 | 0.81 |
| 41 | 5.76 | Zn 49% | 0.54 | 0.85 | 0.98 | 0.79 |
| 42 | 5.88 | Zn 62% | 0.40 | 0.95 | 1.15 | 0.83 |
| 43 | 5.94 | Zn 55% | 0.43 | 0.68 | 1.05 | 0.72 |
| 44 | 6.16 | O 54% | 0.51 | 0.98 | 1.27 | 0.92 |
| 45 | 6.27 | Zn 47% | 0.40 | 1.44 | 1.17 | 1.00 |
| 46 | 6.38 | O 62% | 0.43 | 0.80 | 1.06 | 0.76 |
| 47 | 6.49 | O 49% | 0.66 | 0.93 | 0.87 | 0.82 |
| 48 | 6.60 | O 63% | 0.46 | 1.10 | 0.97 | 0.84 |
| 49 | 6.71 | O 64% | 0.68 | 0.88 | 0.52 | 0.70 |
| 50 | 6.80 | O 76% | 0.55 | 1.11 | 1.12 | 0.93 |
| 51 | 6.87 | O 63% | 0.69 | 0.80 | 0.74 | 0.75 |
| 52 | 7.00 | O 71% | 0.75 | 1.38 | 1.00 | 1.05 |
| 53 | 7.19 | O 67% | 0.82 | 1.04 | 1.05 | 0.97 |
| 54 | 7.37 | O 66% | 0.97 | 1.22 | 0.99 | 1.06 |
| 55 | 7.55 | O 79% | 1.17 | 0.79 | 0.66 | 0.87 |
| 56 | 7.68 | O 62% | 0.45 | 0.98 | 1.15 | 0.86 |
| 57 | 7.80 | O 66% | 0.64 | 0.77 | 0.65 | 0.69 |
| 58 | 8.04 | O 76% | 0.58 | 0.41 | 0.50 | 0.50 |
| 59 | 8.23 | O 69% | 1.01 | 0.95 | 0.89 | 0.95 |
| 60 | 8.25 | O 76% | 1.19 | 0.50 | 0.51 | 0.73 |
| 61 | 8.61 | O 76% | 0.34 | 0.70 | 0.27 | 0.44 |
| 62 | 8.70 | O 78% | 0.22 | 0.29 | 0.30 | 0.27 |
| 63 | 9.04 | O 82% | 0.45 | 0.56 | 0.38 | 0.46 |
| 64 | 9.83 | O 79% | 0.41 | 0.35 | 0.53 | 0.43 |
| 65 | 9.95 | O 71% | 0.69 | 0.86 | 1.39 | 0.98 |
| 66 | 10.09 | O 74% | 0.56 | 0.70 | 0.66 | 0.64 |
| 67 | 10.32 | O 71% | 0.91 | 1.47 | 1.31 | 1.23 |
| 68 | 10.44 | O 70% | 0.56 | 0.59 | 0.69 | 0.61 |
| 69 | 10.51 | O 75% | 0.69 | 0.90 | 0.99 | 0.86 |
| 70 | 10.52 | O 70% | 0.90 | 0.95 | 1.47 | 1.11 |
| 71 | 10.76 | O 70% | 1.01 | 1.52 | 1.42 | 1.32 |
| 72 | 10.85 | O 73% | 0.79 | 1.05 | 1.05 | 0.96 |
| 73 | 11.06 | O 71% | 0.84 | 0.97 | 1.55 | 1.12 |
| 74 | 11.26 | O 74% | 0.92 | 1.39 | 1.38 | 1.23 |
| 75 | 11.30 | O 72% | 0.97 | 1.17 | 1.46 | 1.20 |
| 76 | 11.59 | O 74% | 0.79 | 1.80 | 1.29 | 1.29 |
| 77 | 11.77 | O 73% | 1.03 | 0.85 | 1.06 | 0.98 |
| 78 | 11.94 | O 73% | 0.91 | 0.98 | 1.88 | 1.26 |
| 79 | 12.55 | O 94% | 0.24 | 0.90 | 0.39 | 0.51 |
| 80 | 12.58 | O 94% | 0.08 | 0.29 | 0.19 | 0.19 |
| 81 | 12.69 | O 78% | 0.95 | 0.72 | 0.77 | 0.81 |
| 82 | 12.73 | O 79% | 0.94 | 0.76 | 0.83 | 0.84 |
| 83 | 12.83 | O 85% | 0.69 | 0.76 | 0.89 | 0.78 |
| 84 | 13.05 | O 90% | 0.45 | 0.57 | 0.73 | 0.58 |
| 85 | 13.34 | O 89% | 0.52 | 0.19 | 0.18 | 0.30 |
| 86 | 13.51 | O 91% | 0.34 | 0.22 | 0.03 | 0.20 |
| 87 | 13.61 | O 88% | 0.37 | 0.28 | 0.04 | 0.23 |
| 88 | 13.92 | O 81% | 0.35 | 0.35 | 0.40 | 0.37 |
| 89 | 13.98 | O 80% | 0.39 | 0.39 | 0.49 | 0.42 |
| 90 | 14.08 | O 79% | 0.37 | 0.38 | 0.46 | 0.40 |
| 91 | 14.70 | O 85% | 0.58 | 0.30 | 0.77 | 0.55 |
| 92 | 14.90 | O 83% | 0.38 | 0.62 | 0.64 | 0.55 |
| 93 | 14.97 | O 81% | 0.50 | 0.41 | 0.67 | 0.53 |
| 94 | 15.22 | O 72% | 0.11 | 0.29 | 0.32 | 0.24 |
| 95 | 15.28 | O 75% | 0.11 | 0.29 | 0.42 | 0.27 |
| 96 | 15.41 | O 81% | 0.37 | 0.58 | 0.69 | 0.55 |
| 97 | 15.46 | O 83% | 0.41 | 0.52 | 0.68 | 0.54 |
| 98 | 15.52 | O 71% | 0.20 | 0.27 | 0.35 | 0.28 |
| 99 | 15.62 | O 79% | 0.31 | 0.55 | 0.51 | 0.46 |
| 100 | 16.38 | O 80% | 0.59 | 0.25 | 0.41 | 0.42 |
| 101 | 16.60 | O 80% | 0.87 | 0.42 | 0.32 | 0.54 |
| 102 | 16.65 | O 79% | 0.54 | 0.32 | 0.32 | 0.39 |
| 103 | 16.82 | O 75% | 0.55 | 0.32 | 0.32 | 0.39 |
| 104 | 16.86 | O 80% | 0.61 | 0.33 | 0.42 | 0.46 |
| 105 | 17.00 | O 81% | 0.71 | 0.27 | 0.64 | 0.54 |
| 106 | 17.08 | O 82% | 0.94 | 0.51 | 0.48 | 0.64 |
| 107 | 17.18 | O 75% | 0.44 | 0.22 | 0.22 | 0.29 |
| 108 | 17.25 | O 76% | 0.48 | 0.37 | 0.14 | 0.33 |
| 109 | 18.05 | O 69% | 0.47 | 0.32 | 0.40 | 0.40 |
| 110 | 18.11 | O 70% | 0.47 | 0.33 | 0.39 | 0.40 |
| 111 | 18.17 | O 71% | 0.48 | 0.36 | 0.45 | 0.43 |
| 112 | 18.32 | O 72% | 0.47 | 0.26 | 0.31 | 0.35 |
| 113 | 18.35 | O 74% | 0.40 | 0.31 | 0.41 | 0.38 |
| 114 | 18.47 | O 72% | 0.53 | 0.32 | 0.35 | 0.40 |
| 115 | 18.73 | O 73% | 0.54 | 0.25 | 0.34 | 0.38 |
| 116 | 18.85 | O 73% | 0.49 | 0.29 | 0.39 | 0.39 |
| 117 | 18.90 | O 73% | 0.63 | 0.38 | 0.33 | 0.45 |
| 118 | 19.26 | O 74% | 0.58 | 0.31 | 0.52 | 0.47 |
| 119 | 19.39 | O 80% | 0.68 | 0.51 | 0.63 | 0.61 |
| 120 | 19.43 | O 82% | 0.71 | 0.51 | 0.67 | 0.63 |
| 121 | 19.59 | O 76% | 0.60 | 0.41 | 0.60 | 0.54 |
| 122 | 20.11 | O 77% | 0.54 | 0.43 | 0.60 | 0.52 |
| 123 | 20.19 | O 76% | 0.55 | 0.46 | 0.60 | 0.54 |
| 124 | 21.11 | O 71% | 0.66 | 0.26 | 0.38 | 0.43 |
| 125 | 21.32 | O 70% | 0.65 | 0.33 | 0.44 | 0.47 |
| 126 | 21.43 | O 72% | 0.63 | 0.36 | 0.48 | 0.49 |
| 127 | 25.86 | B 53% | 0.48 | 0.79 | 0.36 | 0.54 |
| 128 | 25.95 | O 50% | 0.46 | 0.28 | 0.53 | 0.42 |
| 129 | 26.03 | O 50% | 0.43 | 0.51 | 0.44 | 0.46 |
| 130 | 27.27 | O 66% | 0.46 | 0.54 | 0.48 | 0.49 |
| 131 | 27.42 | O 61% | 0.56 | 0.35 | 0.66 | 0.52 |
| 132 | 27.59 | O 56% | 0.60 | 0.68 | 0.40 | 0.56 |
| 133 | 27.89 | O 68% | 0.63 | 0.46 | 0.58 | 0.56 |
| 134 | 28.22 | O 67% | 0.63 | 0.44 | 0.56 | 0.54 |
| 135 | 28.56 | O 67% | 0.67 | 0.46 | 0.51 | 0.55 |
| 136 | 29.42 | B 65% | 1.24 | 0.10 | 0.21 | 0.51 |
| 137 | 29.45 | B 64% | 1.23 | 0.06 | 0.19 | 0.49 |
| 138 | 29.85 | B 53% | 1.00 | 0.24 | 0.23 | 0.49 |
| 139 | 29.92 | O 71% | 0.59 | 0.31 | 0.27 | 0.39 |
| 140 | 29.93 | O 60% | 0.77 | 0.47 | 0.61 | 0.62 |
| 141 | 30.31 | O 80% | 0.52 | 0.16 | 0.43 | 0.37 |
| 142 | 30.62 | O 76% | 0.37 | 0.35 | 0.35 | 0.36 |
| 143 | 30.71 | O 66% | 0.64 | 0.52 | 0.59 | 0.58 |
| 144 | 30.80 | O 68% | 0.56 | 0.40 | 0.50 | 0.49 |
| 145 | 30.91 | O 64% | 0.35 | 0.32 | 0.22 | 0.30 |
| 146 | 31.14 | O 68% | 0.35 | 0.25 | 0.46 | 0.35 |
| 147 | 31.32 | O 74% | 0.37 | 0.41 | 0.32 | 0.37 |
| 148 | 31.88 | O 63% | 0.39 | 0.39 | 0.61 | 0.46 |
| 149 | 32.27 | O 69% | 0.46 | 0.47 | 0.53 | 0.49 |
| 150 | 32.31 | O 69% | 0.45 | 0.45 | 0.63 | 0.51 |
| 151 | 32.37 | O 74% | 0.46 | 0.34 | 0.56 | 0.45 |
| 152 | 32.63 | O 69% | 0.37 | 0.20 | 0.45 | 0.34 |
| 153 | 32.67 | O 63% | 0.43 | 0.36 | 0.55 | 0.44 |
| 154 | 32.82 | O 68% | 0.43 | 0.33 | 0.54 | 0.43 |
| 155 | 33.13 | O 62% | 0.41 | 0.41 | 0.53 | 0.45 |
| 156 | 33.31 | O 62% | 0.48 | 0.51 | 0.61 | 0.53 |
| 157 | 33.48 | O 63% | 0.31 | 0.32 | 0.42 | 0.35 |
| 158 | 33.73 | O 60% | 0.36 | 0.38 | 0.53 | 0.42 |
| 159 | 34.14 | O 68% | 0.28 | 0.13 | 0.42 | 0.28 |
| 160 | 34.42 | O 66% | 0.43 | 0.19 | 0.36 | 0.33 |
| 161 | 34.52 | O 66% | 0.37 | 0.19 | 0.30 | 0.28 |
| 162 | 34.64 | O 58% | 0.39 | 0.07 | 0.40 | 0.29 |
| 163 | 35.12 | O 59% | 0.45 | 0.22 | 0.42 | 0.36 |
| 164 | 35.26 | O 61% | 0.41 | 0.32 | 0.39 | 0.37 |
| 165 | 35.31 | O 61% | 0.38 | 0.24 | 0.45 | 0.36 |
| 166 | 35.95 | O 60% | 0.31 | 0.26 | 0.40 | 0.32 |
| 167 | 36.76 | O 59% | 0.35 | 0.16 | 0.34 | 0.29 |
| 168 | 36.93 | O 56% | 0.43 | 0.22 | 0.42 | 0.36 |
| 169 | 37.28 | O 61% | 0.31 | 0.12 | 0.20 | 0.21 |
| 170 | 37.93 | O 62% | 0.41 | 0.18 | 0.45 | 0.35 |
| 171 | 38.33 | O 62% | 0.49 | 0.49 | 0.45 | 0.48 |

Over the whole mesh, with the branches numbered by frequency at each wave vector:

| Branch | Range (THz) | Mean γ | Its standard deviation | Heat capacity at 300 K (k) | Mostly |
| --- | --- | --- | --- | --- | --- |
| 1 | 0.41 to 1.74 | −1.77 | 0.84 | 0.996 | Zn 57% |
| 2 | 0.56 to 1.94 | −1.05 | 0.61 | 0.995 | Zn 54% |
| 3 | 0.97 to 2.01 | −1.02 | 0.68 | 0.994 | Zn 56% |
| 4 | 1.18 to 2.28 | −0.59 | 0.54 | 0.992 | Zn 55% |
| 5 | 1.55 to 2.38 | −0.33 | 0.47 | 0.991 | Zn 57% |
| 6 | 1.86 to 2.54 | −0.33 | 0.44 | 0.989 | Zn 54% |
| 7 | 2.03 to 2.74 | −0.10 | 0.37 | 0.988 | Zn 57% |
| 8 | 2.07 to 2.84 | 0.15 | 0.40 | 0.987 | Zn 58% |
| 9 | 2.18 to 2.93 | 0.23 | 0.49 | 0.985 | Zn 57% |
| 10 | 2.28 to 3.04 | 0.23 | 0.35 | 0.984 | Zn 58% |
| 11 | 2.53 to 3.13 | 0.32 | 0.36 | 0.983 | Zn 59% |
| 12 | 2.66 to 3.21 | 0.41 | 0.39 | 0.982 | Zn 58% |
| 13 | 2.74 to 3.30 | 0.37 | 0.33 | 0.981 | Zn 59% |
| 14 | 2.80 to 3.37 | 0.47 | 0.38 | 0.979 | Zn 60% |
| 15 | 3.00 to 3.48 | 0.63 | 0.36 | 0.978 | Zn 60% |
| 16 | 3.13 to 3.57 | 0.48 | 0.32 | 0.976 | Zn 52% |
| 17 | 3.23 to 3.68 | 0.50 | 0.31 | 0.975 | Zn 49% |
| 18 | 3.32 to 3.76 | 0.58 | 0.28 | 0.973 | Zn 48% |
| 19 | 3.48 to 3.87 | 0.51 | 0.30 | 0.971 | O 46% |
| 20 | 3.62 to 3.96 | 0.49 | 0.24 | 0.970 | O 46% |
| 21 | 3.73 to 4.01 | 0.46 | 0.25 | 0.968 | O 47% |
| 22 | 3.80 to 4.08 | 0.55 | 0.33 | 0.967 | O 48% |
| 23 | 3.89 to 4.18 | 0.55 | 0.30 | 0.965 | O 48% |
| 24 | 4.08 to 4.23 | 0.61 | 0.33 | 0.964 | O 48% |
| 25 | 4.18 to 4.33 | 0.70 | 0.27 | 0.962 | O 50% |
| 26 | 4.26 to 4.44 | 0.67 | 0.29 | 0.961 | O 50% |
| 27 | 4.35 to 4.53 | 0.81 | 0.30 | 0.959 | O 51% |
| 28 | 4.43 to 4.64 | 0.90 | 0.25 | 0.957 | O 49% |
| 29 | 4.53 to 4.73 | 0.86 | 0.23 | 0.956 | O 50% |
| 30 | 4.62 to 4.88 | 0.85 | 0.19 | 0.954 | O 52% |
| 31 | 4.71 to 4.94 | 0.86 | 0.17 | 0.952 | O 52% |
| 32 | 4.82 to 5.04 | 0.83 | 0.18 | 0.950 | O 52% |
| 33 | 4.89 to 5.12 | 0.81 | 0.19 | 0.949 | O 52% |
| 34 | 4.97 to 5.22 | 0.77 | 0.13 | 0.947 | O 53% |
| 35 | 5.04 to 5.33 | 0.78 | 0.15 | 0.945 | O 52% |
| 36 | 5.20 to 5.37 | 0.76 | 0.17 | 0.942 | O 50% |
| 37 | 5.25 to 5.47 | 0.77 | 0.16 | 0.940 | O 52% |
| 38 | 5.30 to 5.64 | 0.80 | 0.12 | 0.938 | O 51% |
| 39 | 5.45 to 5.74 | 0.82 | 0.13 | 0.936 | O 48% |
| 40 | 5.56 to 5.88 | 0.85 | 0.13 | 0.933 | O 45% |
| 41 | 5.66 to 5.96 | 0.85 | 0.13 | 0.931 | O 46% |
| 42 | 5.76 to 6.08 | 0.83 | 0.09 | 0.928 | O 47% |
| 43 | 5.86 to 6.18 | 0.78 | 0.15 | 0.926 | O 51% |
| 44 | 6.00 to 6.27 | 0.81 | 0.14 | 0.923 | O 54% |
| 45 | 6.12 to 6.38 | 0.86 | 0.13 | 0.920 | O 53% |
| 46 | 6.35 to 6.52 | 0.77 | 0.08 | 0.916 | O 63% |
| 47 | 6.48 to 6.66 | 0.78 | 0.10 | 0.913 | O 63% |
| 48 | 6.56 to 6.79 | 0.84 | 0.10 | 0.911 | O 61% |
| 49 | 6.70 to 6.93 | 0.96 | 0.14 | 0.906 | O 63% |
| 50 | 6.85 to 7.06 | 0.91 | 0.12 | 0.902 | O 65% |
| 51 | 6.90 to 7.18 | 0.93 | 0.15 | 0.900 | O 64% |
| 52 | 7.01 to 7.36 | 0.87 | 0.12 | 0.897 | O 67% |
| 53 | 7.17 to 7.47 | 0.86 | 0.10 | 0.893 | O 67% |
| 54 | 7.33 to 7.57 | 0.91 | 0.10 | 0.889 | O 66% |
| 55 | 7.45 to 7.76 | 0.93 | 0.12 | 0.885 | O 67% |
| 56 | 7.59 to 8.01 | 0.84 | 0.12 | 0.880 | O 67% |
| 57 | 7.78 to 8.15 | 0.80 | 0.10 | 0.876 | O 66% |
| 58 | 8.03 to 8.52 | 0.41 | 0.21 | 0.865 | O 80% |
| 59 | 8.20 to 8.78 | 0.50 | 0.25 | 0.859 | O 78% |
| 60 | 8.29 to 8.86 | 0.46 | 0.22 | 0.855 | O 78% |
| 61 | 8.50 to 9.40 | 0.61 | 0.15 | 0.845 | O 73% |
| 62 | 8.68 to 9.51 | 0.55 | 0.15 | 0.840 | O 74% |
| 63 | 8.96 to 9.59 | 0.53 | 0.14 | 0.836 | O 76% |
| 64 | 9.62 to 9.92 | 0.57 | 0.12 | 0.820 | O 77% |
| 65 | 9.75 to 9.99 | 0.61 | 0.11 | 0.816 | O 76% |
| 66 | 9.82 to 10.12 | 0.60 | 0.08 | 0.812 | O 75% |
| 67 | 10.20 to 10.52 | 1.13 | 0.14 | 0.799 | O 69% |
| 68 | 10.36 to 10.80 | 0.97 | 0.20 | 0.794 | O 72% |
| 69 | 10.47 to 10.89 | 0.98 | 0.14 | 0.790 | O 73% |
| 70 | 10.57 to 11.00 | 1.00 | 0.14 | 0.785 | O 73% |
| 71 | 10.72 to 11.12 | 1.08 | 0.17 | 0.782 | O 72% |
| 72 | 10.85 to 11.20 | 1.03 | 0.15 | 0.778 | O 75% |
| 73 | 10.99 to 11.29 | 1.20 | 0.10 | 0.774 | O 73% |
| 74 | 11.12 to 11.46 | 1.19 | 0.16 | 0.769 | O 73% |
| 75 | 11.29 to 11.52 | 1.15 | 0.16 | 0.764 | O 73% |
| 76 | 11.52 to 11.70 | 1.16 | 0.22 | 0.756 | O 73% |
| 77 | 11.67 to 11.80 | 0.98 | 0.15 | 0.751 | O 73% |
| 78 | 11.80 to 12.00 | 0.95 | 0.22 | 0.745 | O 75% |
| 79 | 11.91 to 12.54 | 0.59 | 0.16 | 0.735 | O 86% |
| 80 | 12.03 to 12.60 | 0.53 | 0.28 | 0.731 | O 85% |
| 81 | 12.22 to 12.72 | 0.77 | 0.13 | 0.726 | O 80% |
| 82 | 12.53 to 12.79 | 0.69 | 0.07 | 0.719 | O 82% |
| 83 | 12.60 to 12.83 | 0.74 | 0.06 | 0.716 | O 82% |
| 84 | 12.74 to 13.11 | 0.67 | 0.05 | 0.709 | O 86% |
| 85 | 13.23 to 13.35 | 0.37 | 0.07 | 0.695 | O 86% |
| 86 | 13.36 to 13.56 | 0.35 | 0.08 | 0.689 | O 87% |
| 87 | 13.44 to 13.63 | 0.37 | 0.09 | 0.687 | O 87% |
| 88 | 13.82 to 14.04 | 0.44 | 0.05 | 0.670 | O 83% |
| 89 | 13.96 to 14.11 | 0.46 | 0.06 | 0.667 | O 83% |
| 90 | 14.08 to 14.19 | 0.45 | 0.04 | 0.664 | O 83% |
| 91 | 14.42 to 14.72 | 0.48 | 0.10 | 0.648 | O 80% |
| 92 | 14.60 to 14.91 | 0.51 | 0.06 | 0.642 | O 79% |
| 93 | 14.74 to 15.02 | 0.54 | 0.06 | 0.636 | O 80% |
| 94 | 14.89 to 15.27 | 0.53 | 0.17 | 0.627 | O 83% |
| 95 | 15.07 to 15.37 | 0.59 | 0.20 | 0.622 | O 83% |
| 96 | 15.14 to 15.45 | 0.64 | 0.14 | 0.619 | O 84% |
| 97 | 15.44 to 15.69 | 0.40 | 0.07 | 0.611 | O 78% |
| 98 | 15.51 to 15.72 | 0.32 | 0.05 | 0.609 | O 75% |
| 99 | 15.61 to 15.80 | 0.40 | 0.05 | 0.606 | O 77% |
| 100 | 15.90 to 16.42 | 0.39 | 0.08 | 0.592 | O 78% |
| 101 | 15.96 to 16.60 | 0.43 | 0.05 | 0.587 | O 79% |
| 102 | 16.04 to 16.73 | 0.46 | 0.06 | 0.584 | O 79% |
| 103 | 16.24 to 16.86 | 0.36 | 0.10 | 0.572 | O 74% |
| 104 | 16.32 to 17.02 | 0.33 | 0.09 | 0.569 | O 74% |
| 105 | 16.45 to 17.07 | 0.39 | 0.08 | 0.565 | O 76% |
| 106 | 16.85 to 17.20 | 0.35 | 0.07 | 0.557 | O 75% |
| 107 | 16.89 to 17.31 | 0.35 | 0.08 | 0.554 | O 75% |
| 108 | 17.05 to 17.57 | 0.33 | 0.04 | 0.549 | O 76% |
| 109 | 17.21 to 18.08 | 0.37 | 0.02 | 0.536 | O 71% |
| 110 | 17.32 to 18.14 | 0.41 | 0.03 | 0.532 | O 71% |
| 111 | 17.41 to 18.28 | 0.41 | 0.02 | 0.528 | O 71% |
| 112 | 18.14 to 18.38 | 0.42 | 0.02 | 0.515 | O 76% |
| 113 | 18.30 to 18.45 | 0.43 | 0.02 | 0.510 | O 77% |
| 114 | 18.42 to 18.57 | 0.48 | 0.05 | 0.505 | O 78% |
| 115 | 18.65 to 18.91 | 0.37 | 0.03 | 0.496 | O 75% |
| 116 | 18.82 to 19.12 | 0.40 | 0.02 | 0.489 | O 75% |
| 117 | 18.94 to 19.28 | 0.40 | 0.03 | 0.483 | O 74% |
| 118 | 19.17 to 19.44 | 0.46 | 0.06 | 0.477 | O 76% |
| 119 | 19.29 to 19.59 | 0.50 | 0.07 | 0.473 | O 78% |
| 120 | 19.41 to 19.71 | 0.49 | 0.09 | 0.469 | O 77% |
| 121 | 19.68 to 20.00 | 0.49 | 0.03 | 0.458 | O 79% |
| 122 | 19.92 to 20.17 | 0.52 | 0.02 | 0.453 | O 79% |
| 123 | 20.07 to 20.37 | 0.53 | 0.02 | 0.448 | O 78% |
| 124 | 20.87 to 21.18 | 0.49 | 0.04 | 0.422 | O 69% |
| 125 | 20.92 to 21.38 | 0.51 | 0.04 | 0.418 | O 69% |
| 126 | 20.98 to 21.50 | 0.52 | 0.03 | 0.415 | O 70% |
| 127 | 25.86 to 26.29 | 0.53 | 0.01 | 0.277 | B 50% |
| 128 | 25.96 to 26.37 | 0.43 | 0.01 | 0.275 | O 52% |
| 129 | 26.03 to 26.39 | 0.44 | 0.02 | 0.274 | O 52% |
| 130 | 26.74 to 27.37 | 0.53 | 0.03 | 0.255 | O 63% |
| 131 | 26.96 to 27.52 | 0.50 | 0.02 | 0.251 | O 67% |
| 132 | 27.03 to 27.70 | 0.62 | 0.06 | 0.248 | O 60% |
| 133 | 27.89 to 28.12 | 0.57 | 0.01 | 0.232 | O 63% |
| 134 | 28.13 to 28.37 | 0.55 | 0.02 | 0.228 | O 62% |
| 135 | 28.26 to 28.71 | 0.56 | 0.02 | 0.224 | O 62% |
| 136 | 28.75 to 29.43 | 0.54 | 0.03 | 0.211 | O 53% |
| 137 | 29.23 to 29.55 | 0.52 | 0.01 | 0.204 | O 57% |
| 138 | 29.45 to 29.87 | 0.51 | 0.01 | 0.200 | O 56% |
| 139 | 29.81 to 30.05 | 0.48 | 0.04 | 0.194 | O 63% |
| 140 | 29.99 to 30.35 | 0.47 | 0.03 | 0.189 | O 66% |
| 141 | 30.29 to 30.45 | 0.44 | 0.03 | 0.186 | O 69% |
| 142 | 30.33 to 30.70 | 0.45 | 0.04 | 0.184 | O 68% |
| 143 | 30.71 to 30.85 | 0.50 | 0.05 | 0.179 | O 68% |
| 144 | 30.84 to 31.23 | 0.46 | 0.06 | 0.174 | O 70% |
| 145 | 30.94 to 31.42 | 0.41 | 0.03 | 0.170 | O 64% |
| 146 | 31.16 to 31.67 | 0.43 | 0.03 | 0.167 | O 65% |
| 147 | 31.33 to 31.98 | 0.42 | 0.03 | 0.163 | O 65% |
| 148 | 31.88 to 32.19 | 0.47 | 0.02 | 0.158 | O 64% |
| 149 | 32.13 to 32.48 | 0.60 | 0.07 | 0.154 | O 64% |
| 150 | 32.27 to 32.63 | 0.47 | 0.04 | 0.151 | O 61% |
| 151 | 32.49 to 33.29 | 0.37 | 0.03 | 0.145 | O 62% |
| 152 | 32.64 to 33.51 | 0.34 | 0.04 | 0.142 | O 62% |
| 153 | 32.72 to 33.70 | 0.37 | 0.05 | 0.140 | O 62% |
| 154 | 32.86 to 33.88 | 0.36 | 0.05 | 0.138 | O 62% |
| 155 | 33.09 to 34.14 | 0.39 | 0.05 | 0.134 | O 60% |
| 156 | 33.32 to 34.22 | 0.38 | 0.07 | 0.132 | O 59% |
| 157 | 33.54 to 34.49 | 0.37 | 0.04 | 0.129 | O 60% |
| 158 | 33.71 to 34.64 | 0.36 | 0.06 | 0.126 | O 61% |
| 159 | 34.00 to 34.82 | 0.29 | 0.03 | 0.123 | O 64% |
| 160 | 34.39 to 34.90 | 0.28 | 0.03 | 0.121 | O 65% |
| 161 | 34.57 to 35.03 | 0.30 | 0.04 | 0.119 | O 64% |
| 162 | 34.68 to 35.11 | 0.29 | 0.06 | 0.117 | O 64% |
| 163 | 35.02 to 35.23 | 0.33 | 0.05 | 0.115 | O 62% |
| 164 | 35.16 to 35.38 | 0.32 | 0.05 | 0.114 | O 62% |
| 165 | 35.28 to 35.85 | 0.35 | 0.02 | 0.111 | O 60% |
| 166 | 35.97 to 36.61 | 0.30 | 0.02 | 0.103 | O 60% |
| 167 | 36.13 to 36.87 | 0.35 | 0.02 | 0.101 | O 59% |
| 168 | 36.27 to 37.18 | 0.35 | 0.03 | 0.099 | O 59% |
| 169 | 36.80 to 37.59 | 0.23 | 0.05 | 0.093 | O 61% |
| 170 | 37.35 to 38.24 | 0.40 | 0.03 | 0.088 | O 62% |
| 171 | 37.69 to 39.06 | 0.47 | 0.04 | 0.083 | O 62% |

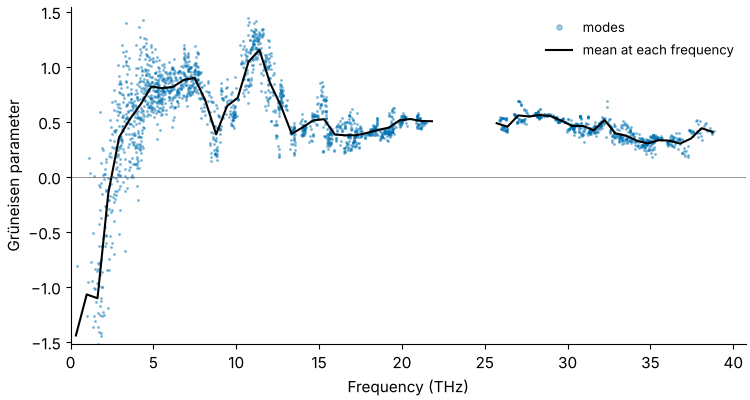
The volume Grüneisen parameters of 2,500 modes of S3 picked at random from the mesh, of which 17 lie outside the plot. A positive one softens as the crystal swells. Modes with a negative one hold 7.2% of the heat capacity at 300 K.

#### Expansion to first order

Warming at a fixed cell builds up a thermal pressure, positive in compression, whose slope with temperature is Σ c·γᵢ/V over the modes, where c is a mode's heat capacity. Letting the cell yield turns that into α = S·Σ c·γ/V. At 300 K, Cv = 1.8623 k per atom and V = 11.032 Å³ per atom, so Cv/V = 2.3307 MPa/K.

| Direction | γ, weighted by heat capacity | Thermal pressure's slope (MPa/K) | α (10⁻⁶/K) |
| --- | --- | --- | --- |
| xx | 0.562 | 1.309 | 4.21 |
| yy | 0.588 | 1.370 | 12.97 |
| zz | 0.489 | 1.139 | 2.82 |
| yz | −0.102 | −0.237 | −20.50 |
| xz | −0.037 | −0.087 | −5.75 |
| xy | −0.090 | −0.209 | −3.67 |

The first three add up to a volume coefficient of 20.0×10⁻⁶/K, and the shears are engineering strains. The tensor's principal values are −4.8, 5.5, 19.3×10⁻⁶/K. Zero-point motion alone swells the static cell by 0.76% in volume. The heat capacity at constant pressure adds T·V·α·C·α, which is 0.0078 k per atom at 300 K.

| T (K) | γ = αBV/Cv | α along a (10⁻⁶/K) | along b | along c | α volume | Volume over the static one (%) | Cp (J/(K mol of atoms)) |
| --- | --- | --- | --- | --- | --- | --- | --- |
| 30 | 0.202 | 0.31 | 0.85 | 0.34 | 0.40 | 0.761 | 0.954 |
| 40 | 0.432 | 0.58 | 1.95 | 1.02 | 1.54 | 0.762 | 1.735 |
| 50 | 0.555 | 0.85 | 3.12 | 1.81 | 2.94 | 0.764 | 2.569 |
| 75 | 0.682 | 1.43 | 5.73 | 3.72 | 6.42 | 0.776 | 4.569 |
| 100 | 0.714 | 1.86 | 7.69 | 5.22 | 9.33 | 0.796 | 6.339 |
| 125 | 0.715 | 2.23 | 9.13 | 6.36 | 11.66 | 0.822 | 7.920 |
| 150 | 0.704 | 2.57 | 10.23 | 7.23 | 13.55 | 0.854 | 9.347 |
| 200 | 0.675 | 3.18 | 11.73 | 8.44 | 16.40 | 0.929 | 11.806 |
| 250 | 0.648 | 3.73 | 12.69 | 9.23 | 18.45 | 1.017 | 13.844 |
| 300 | 0.626 | 4.21 | 13.33 | 9.77 | 20.00 | 1.113 | 15.549 |
| 350 | 0.608 | 4.63 | 13.78 | 10.17 | 21.19 | 1.216 | 16.976 |
| 400 | 0.594 | 4.98 | 14.10 | 10.46 | 22.12 | 1.324 | 18.167 |
| 450 | 0.582 | 5.27 | 14.34 | 10.67 | 22.87 | 1.437 | 19.156 |
| 500 | 0.573 | 5.52 | 14.52 | 10.84 | 23.46 | 1.553 | 19.980 |
| 600 | 0.560 | 5.89 | 14.76 | 11.08 | 24.34 | 1.792 | 21.241 |
| 700 | 0.551 | 6.15 | 14.92 | 11.23 | 24.93 | 2.039 | 22.137 |
| 800 | 0.545 | 6.34 | 15.03 | 11.34 | 25.35 | 2.290 | 22.791 |
| 900 | 0.541 | 6.48 | 15.10 | 11.41 | 25.65 | 2.545 | 23.281 |
| 1000 | 0.538 | 6.58 | 15.16 | 11.47 | 25.87 | 2.803 | 23.659 |

Under 30 K the mesh is too coarse for the few modes that count.

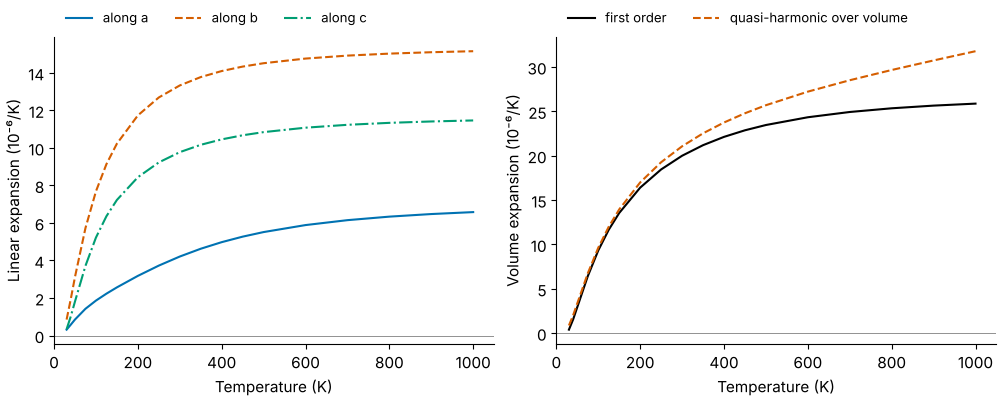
The coefficients of thermal expansion of S3, along the conventional cell's axes to first order (left) and of its volume (right). The quasi-harmonic curve ends where its least free energy leaves the volumes in the fit, or at 1,000 K.

#### The quasi-harmonic approximation over volume

At each of these volumes the cell's shape and the atoms were relaxed in the static potential, and the phonons were calculated again. Energies are in meV per atom, the static one being measured from the static minimum.

| Change (%) | Volume (Å³/atom) | Static energy | Static pressure (GPa) | Lowest mode (THz) | Mean (THz) | Phonons' free energy at 0 K | 300 K | 600 K | 900 K | In the fit |
| --- | --- | --- | --- | --- | --- | --- | --- | --- | --- | --- |
| −3.5 | 10.646 | 3.21 | 2.739 | 0.39 | 16.090 | 99.81 | 77.58 | 8.13 | −94.49 | yes |
| −2.0 | 10.811 | 1.02 | 1.502 | 0.39 | 15.996 | 99.23 | 76.73 | 6.75 | −96.45 | yes |
| −1.0 | 10.921 | 0.25 | 0.738 | 0.40 | 15.936 | 98.86 | 76.17 | 5.86 | −97.71 | yes |
| 0.0 | 11.032 | 0.00 | 0.000 | 0.42 | 15.878 | 98.50 | 75.68 | 5.09 | −98.80 | yes |
| 1.0 | 11.142 | 0.25 | −0.707 | 0.42 | 15.814 | 98.10 | 75.08 | 4.10 | −100.21 | yes |
| 2.0 | 11.252 | 0.97 | −1.385 | 0.42 | 15.758 | 97.75 | 74.61 | 3.37 | −101.23 | yes |
| 3.5 | 11.418 | 2.91 | −2.371 | 0.41 | 15.665 | 97.18 | 73.74 | 1.96 | −103.24 | yes |
| 5.0 | 11.583 | 5.84 | −3.292 | 0.43 | 15.575 | 96.62 | 72.93 | 0.66 | −105.09 | yes |
| 7.0 | 11.804 | 11.16 | −4.398 | 0.43 | 15.454 | 95.87 | 71.62 | −1.56 | −108.27 | yes |
| 9.5 | 12.080 | 14.70 | −3.684 | 0.13i | 15.408 | 95.58 | 69.82 | −5.20 | −113.75 | no |

Modes that are imaginary or under 0.1 THz are left out of the sums, and take their entropy with them. So the fit uses the longest run of volumes round the static one in which a real lowest mode keeps a third of its frequency, the share that is left out changes by under 0.05%, the cell relaxed, and the results lie on smooth curves.

The static energy is fitted by a third-order Birch–Murnaghan curve, which gives the calculated pressures within 0.03 GPa, and the phonons' free energy by a parabola, which misses it at 300 K by at most 0.075 meV per atom. Their sum F is least at the equilibrium volume. There B = V·∂²F/∂V², α = (∂s/∂V)/B with s the entropy, and Cp = Cv + T·V·B·α².

| T (K) | Volume (Å³/atom) | B (GPa) | α volume (10⁻⁶/K) | The same to first order | Cp (J/(K mol of atoms)) |
| --- | --- | --- | --- | --- | --- |
| 0 | 11.1161 | 70.9 | 0.0 | 0.0 | 0.000 |
| 50 | 11.1164 | 70.8 | 3.4 | 2.9 | 2.593 |
| 75 | 11.1179 | 70.7 | 6.7 | 6.4 | 4.603 |
| 100 | 11.1202 | 70.5 | 9.6 | 9.3 | 6.377 |
| 125 | 11.1234 | 70.4 | 12.0 | 11.7 | 7.960 |
| 150 | 11.1268 | 70.2 | 14.0 | 13.5 | 9.386 |
| 200 | 11.1355 | 69.8 | 17.0 | 16.4 | 11.846 |
| 250 | 11.1457 | 69.4 | 19.3 | 18.5 | 13.884 |
| 300 | 11.1569 | 68.9 | 21.1 | 20.0 | 15.591 |
| 350 | 11.1691 | 68.5 | 22.5 | 21.2 | 17.020 |
| 400 | 11.1819 | 68.0 | 23.7 | 22.1 | 18.211 |
| 450 | 11.1955 | 67.5 | 24.8 | 22.9 | 19.203 |
| 500 | 11.2097 | 67.0 | 25.7 | 23.5 | 20.029 |
| 600 | 11.2395 | 66.0 | 27.2 | 24.3 | 21.297 |
| 700 | 11.2708 | 64.9 | 28.5 | 24.9 | 22.202 |
| 800 | 11.3038 | 63.8 | 29.7 | 25.3 | 22.869 |
| 900 | 11.3379 | 62.7 | 30.7 | 25.6 | 23.376 |
| 1000 | 11.3733 | 61.6 | 31.8 | 25.9 | 23.775 |

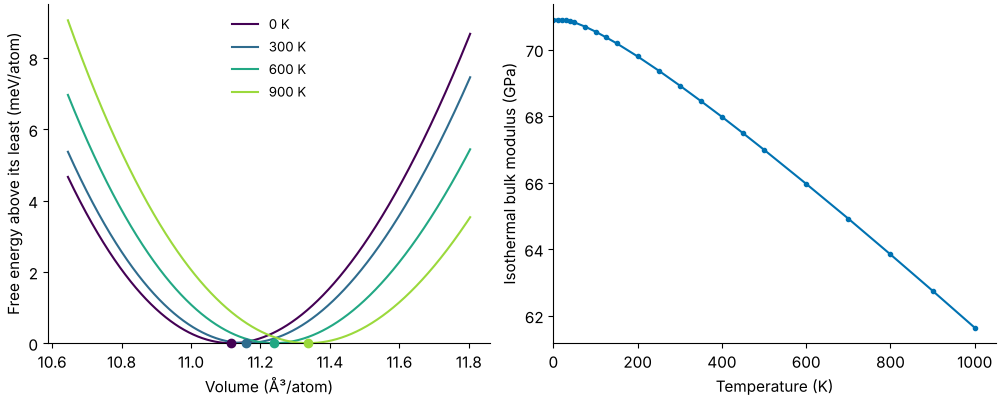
The fitted quasi-harmonic free energy of S3 against volume, each curve measured from its own lowest value, with a dot on each minimum that lies inside the range (left). The bulk modulus is the curvature at the minimum (right).

#### Error bars

The first-order calculation was repeated with a supercell of 1596 atoms, a mesh of 10×4×4 and strains of ±1.0%. Its lowest mode is 0.24i THz. At 300 K the two runs give the following.

| Run | α along a (10⁻⁶/K) | along b | along c | α volume | γ = αBV/Cv | Static B (GPa) | Cp (J/(K mol of atoms)) | Entropy (J/(K mol of atoms)) |
| --- | --- | --- | --- | --- | --- | --- | --- | --- |
| Main | 4.21 | 13.33 | 9.77 | 20.00 | 0.63 | 72.95 | 15.55 | 15.89 |
| Repeated | 4.92 | 12.18 | 9.28 | 19.80 | 0.62 | 72.58 | 15.54 | 15.90 |

The fit over volume was repeated without an outer volume.

| Fit | B (GPa) | α volume (10⁻⁶/K) |
| --- | --- | --- |
| All volumes | 68.92 | 21.06 |
| Without the smallest | 68.06 | 20.52 |
| Without the largest | 70.26 | 19.99 |

| Value | Source | Arithmetic | Change |
| --- | --- | --- | --- |
| Volume expansion, first order (10⁻⁶/K) | supercell, mesh and strain | 19.80 − 20.00 | −0.20 |
| Volume expansion, first order (10⁻⁶/K) | the two theories | 21.06 − 20.00 | 1.06 |
| Volume expansion, quasi-harmonic over volume (10⁻⁶/K) | the two theories | 20.00 − 21.06 | −1.06 |
| Volume expansion, quasi-harmonic over volume (10⁻⁶/K) | the fit's range | 19.99 − 21.06 | −1.07 |
| Grüneisen parameter, αBV/Cv | supercell, mesh and strain | 0.62 − 0.63 | −0.01 |
| Grüneisen parameter, αBV/Cv | the two theories | 1.06 × 0.0313, which is BV/Cv in 10⁶ K | 0.03 |
| Cp (J/(K mol of atoms)) | supercell, mesh and strain | 15.54 − 15.55 | −0.01 |
| Cp (J/(K mol of atoms)) | the expansion's bar | 2 × 1.08/29.66 × 0.06, which is Cp − Cv; 29.66 is the sum of the principal expansions without their signs | 0.00 |
| Vibrational entropy (J/(K mol of atoms)) | supercell, mesh and strain | 15.90 − 15.89 | 0.01 |
| Static bulk modulus (GPa) | supercell, mesh and strain | 72.58 − 72.95 | −0.37 |
| Bulk modulus, quasi-harmonic over volume (GPa) | the fit's range | 70.26 − 68.92 | 1.34 |

A value's bar is the root of the sum of the squares of its changes, and at least one in the last place that is printed.

### The polymorph's values

| At 300 K | Value | Error bar | The bar covers |
| --- | --- | --- | --- |
| Volume expansion, first order (10⁻⁶/K) | 20.0 | ±1.1 | supercell, mesh and strain; the two theories |
| Volume expansion, quasi-harmonic over volume (10⁻⁶/K) | 21.1 | ±1.5 | the two theories; the fit's range |
| Grüneisen parameter, αBV/Cv | 0.63 | ±0.03 | supercell, mesh and strain; the two theories |
| Cp (J/(K mol of atoms)) | 15.55 | ±0.01 | supercell, mesh and strain; the expansion's bar |
| Vibrational entropy (J/(K mol of atoms)) | 15.89 | ±0.01 | supercell, mesh and strain |
| Static bulk modulus (GPa) | 73.0 | ±0.4 | supercell, mesh and strain |
| Bulk modulus, quasi-harmonic over volume (GPa) | 68.9 | ±1.3 | the fit's range |
| Cp (J/(g K)) | 0.601 | ±0.001 | supercell, mesh and strain; the expansion's bar |
| Debye temperature of the hot limit, from the mean square frequency (K) | 1196 | not calculated | nothing |

The linear expansion of S3 at 300 K, to first order and in 10⁻⁶/K, is:

| Run | Along a | Along b | Along c | Least principal value | Middle | Greatest |
| --- | --- | --- | --- | --- | --- | --- |
| Main | 4.2 | 13.3 | 9.8 | −4.8 | 5.5 | 19.3 |
| Repeated with other settings | 4.9 | 12.2 | 9.3 | −3.9 | 5.4 | 18.3 |

As a test, six supercells were drawn from the harmonic phonons' own distribution of displacements, with zero-point motion. This is the rms force that the harmonic constants miss in them, as a share of the whole, at the first of 100, 300 and 600 K where it passes 40%. The test's supercell is smaller than the phonons', and has harmonic constants of its own. A large share need not shift an element's mean frequency much.

| T (K) | All atoms of S3 | B | O | P | Zn |
| --- | --- | --- | --- | --- | --- |
| 600 | 28% | 27% | 29% | 24% | 44% |

No bar covers anharmonicity beyond the quasi-harmonic level or the functional's error. For Zn in S3 44% of the rms force isn't harmonic at 600 K, so that element's motion is rough from there. No separate long-range electric term is added to the phonons, so the splitting of longitudinal from transverse optical modes is missing at Γ and rough near it. Values above room temperature assume that the phase survives.

The route over volume fits a parabola to the phonons' free energy and entropy. On the same volumes, other polynomials give:

| T (K) | Fit | Volume expansion (10⁻⁶/K) | Bulk modulus (GPa) |
| --- | --- | --- | --- |
| 300 | Parabola, as above | 21.1 | 68.9 |
| 300 | Cubic | 19.0 | 69.7 |
| 300 | Quartic | 19.1 | 70.4 |

So these quasi-harmonic values hang on the fit's order, which no bar covers. The higher orders also follow the noise more, so they don't replace the parabola's.

Further known sources of error: the form of the fit or interpolation.

## Thermal conductivity of the lattice of polymorph S3

The phonons here are calculated in the learned interatomic potential that was used for the structure search.

Phonons carry heat in two ways. Each mode travels as a particle until it is scattered, which gives κ = Σ c·v·v·τ/V from its heat capacity c, group velocity v and lifetime τ. Where branches lie closer together than their widths, heat also passes between them like a wave. That second part, the coherence, comes from the terms of the Green–Kubo formula that join two different branches at one wave vector, each weighted by a Lorentzian of their difference in frequency with the sum of their widths. It is negligible in simple crystals, but its share grows with temperature, and it can dominate in large or soft cells. Both need the modes' widths, and so the cubic part of the energy.

Polymorph S3's values are those of ordering S2 (P1, 57 atoms) alone. It stands for 100% of the weight at 300 K, which is its own and that of any other orderings that weren't calculated and are assigned to it. It is periodic, so disorder among the sites isn't included.

### Polymorph S3

The structure (57 atoms in the primitive cell) is at rest in the potential, and its harmonic constants come from a supercell of 2964 atoms.

#### How anharmonic it is

Six supercells were drawn at each temperature from the harmonic phonons' own distribution of displacements, with zero-point motion and without modes under 0.3 THz. The measure is the rms of the force that the harmonic constants miss, over the rms of the whole force. The test's supercell is smaller than the phonons', and has harmonic constants of its own. Perturbation theory is taken here to be rough where that passes 0.4.

| T (K) | All atoms | B | O | P | Zn |
| --- | --- | --- | --- | --- | --- |
| 100 | 0.179 | 0.228 | 0.179 | 0.165 | 0.227 |
| 300 | 0.205 | 0.217 | 0.206 | 0.186 | 0.337 |
| 600 | 0.281 | 0.266 | 0.288 | 0.239 | 0.441 |

#### Third-order force constants

Each atom of the primitive cell was moved by ±0.03 Å along each axis, together with each atom within 4.86 Å of it, in a supercell of 171 atoms. That took 92,772 supercells. From the force F on a third atom, Φ = −[F(+,+) − F(+,−) − F(−,+) + F(−,−)]/(4h²), where h is the step. The constants were kept for the 55,839 ordered sets of three atoms, the first in the primitive cell, that all lie within that range of one another. They should not depend on the order of the three, and averaging over the orders changed them by 0.31%. They should also sum to zero over any one atom, since moving the whole crystal costs nothing. The cut-off breaks that rule slightly, and restoring it changed them by 0.46%.

#### Widths

A mode decays into two others, or merges with one, at a rate given by the golden rule, and its width is that rate over 2π. The sum runs over a mesh of 72 wave vectors, of which 37 are distinct, with tetrahedra for the conservation of energy. Natural isotopes add a width that doesn't depend on temperature. Widths here are full widths in THz, and a lifetime is τ = 1/(2π × width). These are the optical modes at Γ. The rule fails for a mode that is wider than its frequency, and overstates the isotopes' width in a flat branch. No separate long-range electric term is added to the phonons, so the splitting of longitudinal from transverse optical modes is missing at Γ and rough near it.

| Mode | THz | Width at 100 K | 300 K | 600 K | From isotopes | Lifetime at 300 K (ps) |
| --- | --- | --- | --- | --- | --- | --- |
| 4 | 1.15 | 0.0149 | 0.0584 | 0.1218 | 0.0000 | 2.72 |
| 5 | 1.49 | 0.0265 | 0.1000 | 0.2063 | 0.0002 | 1.59 |
| 6 | 2.01 | 0.0090 | 0.0369 | 0.0773 | 0.0003 | 4.28 |
| 7 | 2.06 | 0.0099 | 0.0420 | 0.0885 | 0.0004 | 3.76 |
| 8 | 2.21 | 0.0072 | 0.0301 | 0.0636 | 0.0005 | 5.20 |
| 9 | 2.36 | 0.0092 | 0.0381 | 0.0803 | 0.0004 | 4.13 |
| 10 | 2.43 | 0.0124 | 0.0500 | 0.1045 | 0.0008 | 3.13 |
| 11 | 2.53 | 0.0106 | 0.0441 | 0.0925 | 0.0008 | 3.54 |
| 12 | 2.68 | 0.0096 | 0.0390 | 0.0818 | 0.0012 | 3.95 |
| 13 | 2.88 | 0.0256 | 0.0998 | 0.2075 | 0.0016 | 1.57 |
| 14 | 2.91 | 0.0125 | 0.0530 | 0.1120 | 0.0017 | 2.91 |
| 15 | 2.94 | 0.0268 | 0.1019 | 0.2113 | 0.0015 | 1.54 |
| 16 | 3.23 | 0.0490 | 0.1745 | 0.3590 | 0.0018 | 0.903 |
| 17 | 3.31 | 0.0201 | 0.0810 | 0.1697 | 0.0009 | 1.94 |
| 18 | 3.54 | 0.0190 | 0.0821 | 0.1740 | 0.0004 | 1.93 |
| 19 | 3.60 | 0.0295 | 0.1130 | 0.2358 | 0.0023 | 1.38 |
| 20 | 3.63 | 0.0282 | 0.1131 | 0.2374 | 0.0008 | 1.40 |
| 21 | 3.89 | 0.0226 | 0.0882 | 0.1854 | 0.0012 | 1.78 |
| 22 | 4.05 | 0.0224 | 0.0906 | 0.1919 | 0.0010 | 1.74 |
| 23 | 4.07 | 0.0382 | 0.1387 | 0.2887 | 0.0009 | 1.14 |
| 24 | 4.13 | 0.0201 | 0.0881 | 0.1906 | 0.0016 | 1.77 |
| 25 | 4.23 | 0.0243 | 0.1007 | 0.2141 | 0.0036 | 1.53 |
| 26 | 4.37 | 0.0549 | 0.1881 | 0.3870 | 0.0008 | 0.842 |
| 27 | 4.38 | 0.0378 | 0.1367 | 0.2839 | 0.0004 | 1.16 |
| 28 | 4.56 | 0.0236 | 0.0927 | 0.1958 | 0.0003 | 1.71 |
| 29 | 4.62 | 0.0404 | 0.1474 | 0.3065 | 0.0037 | 1.05 |
| 30 | 4.69 | 0.0283 | 0.1097 | 0.2320 | 0.0019 | 1.43 |
| 31 | 4.74 | 0.0449 | 0.1544 | 0.3186 | 0.0009 | 1.02 |
| 32 | 4.76 | 0.0305 | 0.1164 | 0.2445 | 0.0013 | 1.35 |
| 33 | 4.88 | 0.0480 | 0.1674 | 0.3465 | 0.0022 | 0.939 |
| 34 | 4.95 | 0.0290 | 0.1119 | 0.2364 | 0.0012 | 1.41 |
| 35 | 5.07 | 0.0382 | 0.1346 | 0.2802 | 0.0013 | 1.17 |
| 36 | 5.20 | 0.0283 | 0.1070 | 0.2256 | 0.0011 | 1.47 |
| 37 | 5.26 | 0.0277 | 0.1063 | 0.2245 | 0.0014 | 1.48 |
| 38 | 5.36 | 0.0327 | 0.1252 | 0.2652 | 0.0020 | 1.25 |
| 39 | 5.55 | 0.0356 | 0.1402 | 0.2954 | 0.0011 | 1.13 |
| 40 | 5.59 | 0.0311 | 0.1169 | 0.2461 | 0.0020 | 1.34 |
| 41 | 5.76 | 0.0368 | 0.1454 | 0.3077 | 0.0034 | 1.07 |
| 42 | 5.88 | 0.0336 | 0.1219 | 0.2551 | 0.0063 | 1.24 |
| 43 | 5.94 | 0.0414 | 0.1535 | 0.3222 | 0.0027 | 1.02 |
| 44 | 6.16 | 0.0488 | 0.1763 | 0.3708 | 0.0020 | 0.892 |
| 45 | 6.27 | 0.0555 | 0.2043 | 0.4289 | 0.0025 | 0.770 |
| 46 | 6.38 | 0.0562 | 0.2011 | 0.4216 | 0.0003 | 0.790 |
| 47 | 6.49 | 0.0462 | 0.1587 | 0.3313 | 0.0013 | 0.995 |
| 48 | 6.60 | 0.0526 | 0.1983 | 0.4187 | 0.0012 | 0.798 |
| 49 | 6.71 | 0.0539 | 0.1944 | 0.4085 | 0.0016 | 0.812 |
| 50 | 6.80 | 0.0655 | 0.2363 | 0.4961 | 0.0007 | 0.672 |
| 51 | 6.87 | 0.0610 | 0.2178 | 0.4574 | 0.0013 | 0.727 |
| 52 | 7.00 | 0.0603 | 0.2104 | 0.4397 | 0.0022 | 0.748 |
| 53 | 7.19 | 0.0755 | 0.2656 | 0.5555 | 0.0009 | 0.597 |
| 54 | 7.37 | 0.0726 | 0.2419 | 0.5010 | 0.0011 | 0.655 |
| 55 | 7.55 | 0.0612 | 0.2093 | 0.4365 | 0.0008 | 0.757 |
| 56 | 7.68 | 0.0967 | 0.3112 | 0.6427 | 0.0018 | 0.508 |
| 57 | 7.80 | 0.0759 | 0.2483 | 0.5138 | 0.0005 | 0.640 |
| 58 | 8.04 | 0.1071 | 0.3239 | 0.6618 | 0.0003 | 0.491 |
| 59 | 8.23 | 0.0741 | 0.2495 | 0.5217 | 0.0003 | 0.637 |
| 60 | 8.25 | 0.1014 | 0.3172 | 0.6526 | 0.0004 | 0.501 |
| 61 | 8.61 | 0.0799 | 0.2481 | 0.5118 | 0.0009 | 0.639 |
| 62 | 8.70 | 0.0563 | 0.1818 | 0.3798 | 0.0009 | 0.871 |
| 63 | 9.04 | 0.0726 | 0.2146 | 0.4396 | 0.0007 | 0.739 |
| 64 | 9.83 | 0.0856 | 0.2446 | 0.5000 | 0.0019 | 0.646 |
| 65 | 9.95 | 0.0958 | 0.2722 | 0.5564 | 0.0022 | 0.580 |
| 66 | 10.09 | 0.0858 | 0.2400 | 0.4891 | 0.0002 | 0.663 |
| 67 | 10.32 | 0.1198 | 0.3398 | 0.6958 | 0.0025 | 0.465 |
| 68 | 10.44 | 0.0874 | 0.2454 | 0.5008 | 0.0049 | 0.636 |
| 69 | 10.51 | 0.1196 | 0.3228 | 0.6544 | 0.0015 | 0.491 |
| 70 | 10.52 | 0.1302 | 0.3517 | 0.7135 | 0.0016 | 0.450 |
| 71 | 10.76 | 0.1394 | 0.3648 | 0.7367 | 0.0052 | 0.430 |
| 72 | 10.85 | 0.1081 | 0.2973 | 0.6049 | 0.0012 | 0.533 |
| 73 | 11.06 | 0.1253 | 0.3356 | 0.6822 | 0.0050 | 0.467 |
| 74 | 11.26 | 0.1415 | 0.3772 | 0.7666 | 0.0011 | 0.421 |
| 75 | 11.30 | 0.1337 | 0.3711 | 0.7613 | 0.0008 | 0.428 |
| 76 | 11.59 | 0.1319 | 0.3451 | 0.6959 | 0.0220 | 0.434 |
| 77 | 11.77 | 0.1318 | 0.3915 | 0.8118 | 0.0233 | 0.384 |
| 78 | 11.94 | 0.1279 | 0.3331 | 0.6721 | 0.0062 | 0.469 |
| 79 | 12.55 | 0.0751 | 0.2024 | 0.4142 | 0.0029 | 0.775 |
| 80 | 12.58 | 0.0741 | 0.1938 | 0.3934 | 0.0070 | 0.792 |
| 81 | 12.69 | 0.1144 | 0.2928 | 0.5926 | 0.0044 | 0.535 |
| 82 | 12.73 | 0.1474 | 0.3614 | 0.7250 | 0.0047 | 0.435 |
| 83 | 12.83 | 0.0933 | 0.2466 | 0.5057 | 0.0022 | 0.640 |
| 84 | 13.05 | 0.0862 | 0.2196 | 0.4449 | 0.0033 | 0.714 |
| 85 | 13.34 | 0.0689 | 0.1943 | 0.4016 | 0.0016 | 0.812 |
| 86 | 13.51 | 0.0774 | 0.1970 | 0.3974 | 0.0040 | 0.792 |
| 87 | 13.61 | 0.0877 | 0.2213 | 0.4452 | 0.0022 | 0.712 |
| 88 | 13.92 | 0.0819 | 0.2028 | 0.4080 | 0.0013 | 0.780 |
| 89 | 13.98 | 0.0832 | 0.2040 | 0.4095 | 0.0047 | 0.762 |
| 90 | 14.08 | 0.0951 | 0.2273 | 0.4549 | 0.0043 | 0.687 |
| 91 | 14.70 | 0.1307 | 0.3107 | 0.6296 | 0.0041 | 0.506 |
| 92 | 14.90 | 0.1337 | 0.3095 | 0.6186 | 0.0041 | 0.508 |
| 93 | 14.97 | 0.1287 | 0.2903 | 0.5763 | 0.0046 | 0.540 |
| 94 | 15.22 | 0.0917 | 0.2148 | 0.4314 | 0.0009 | 0.738 |
| 95 | 15.28 | 0.0837 | 0.2151 | 0.4423 | 0.0010 | 0.737 |
| 96 | 15.41 | 0.1151 | 0.2817 | 0.5729 | 0.0062 | 0.553 |
| 97 | 15.46 | 0.0938 | 0.2385 | 0.5020 | 0.0042 | 0.656 |
| 98 | 15.52 | 0.0861 | 0.2089 | 0.4270 | 0.0010 | 0.758 |
| 99 | 15.62 | 0.0856 | 0.2131 | 0.4437 | 0.0044 | 0.732 |
| 100 | 16.38 | 0.1312 | 0.2774 | 0.5465 | 0.0033 | 0.567 |
| 101 | 16.60 | 0.1281 | 0.2774 | 0.5466 | 0.0036 | 0.566 |
| 102 | 16.65 | 0.1288 | 0.2742 | 0.5429 | 0.0021 | 0.576 |
| 103 | 16.82 | 0.1030 | 0.2198 | 0.4370 | 0.0052 | 0.707 |
| 104 | 16.86 | 0.1170 | 0.2547 | 0.5109 | 0.0026 | 0.619 |
| 105 | 17.00 | 0.1311 | 0.2732 | 0.5396 | 0.0031 | 0.576 |
| 106 | 17.08 | 0.1291 | 0.2709 | 0.5342 | 0.0011 | 0.585 |
| 107 | 17.18 | 0.0839 | 0.1866 | 0.3749 | 0.0021 | 0.843 |
| 108 | 17.25 | 0.0963 | 0.2029 | 0.4005 | 0.0038 | 0.770 |
| 109 | 18.05 | 0.0918 | 0.1827 | 0.3577 | 0.0054 | 0.846 |
| 110 | 18.11 | 0.0769 | 0.1622 | 0.3213 | 0.0055 | 0.949 |
| 111 | 18.17 | 0.0918 | 0.1889 | 0.3716 | 0.0070 | 0.812 |
| 112 | 18.32 | 0.0635 | 0.1390 | 0.2790 | 0.0043 | 1.11 |
| 113 | 18.35 | 0.0767 | 0.1622 | 0.3227 | 0.0103 | 0.922 |
| 114 | 18.47 | 0.0578 | 0.1300 | 0.2632 | 0.0099 | 1.14 |
| 115 | 18.73 | 0.0782 | 0.1627 | 0.3237 | 0.0043 | 0.954 |
| 116 | 18.85 | 0.1105 | 0.2242 | 0.4441 | 0.0011 | 0.707 |
| 117 | 18.90 | 0.1029 | 0.2038 | 0.4002 | 0.0009 | 0.778 |
| 118 | 19.26 | 0.1890 | 0.3523 | 0.6734 | 0.0018 | 0.449 |
| 119 | 19.39 | 0.1571 | 0.2964 | 0.5709 | 0.0046 | 0.529 |
| 120 | 19.43 | 0.1510 | 0.2923 | 0.5742 | 0.0041 | 0.537 |
| 121 | 19.59 | 0.1817 | 0.3450 | 0.6659 | 0.0015 | 0.459 |
| 122 | 20.11 | 0.1566 | 0.3017 | 0.5895 | 0.0074 | 0.515 |
| 123 | 20.19 | 0.1373 | 0.2594 | 0.5017 | 0.0057 | 0.600 |
| 124 | 21.11 | 0.1820 | 0.3414 | 0.6634 | 0.0046 | 0.460 |
| 125 | 21.32 | 0.2190 | 0.3826 | 0.7228 | 0.0018 | 0.414 |
| 126 | 21.43 | 0.1843 | 0.3361 | 0.6464 | 0.0031 | 0.469 |
| 127 | 25.86 | 0.1235 | 0.2591 | 0.5107 | 0.0000 | 0.614 |
| 128 | 25.95 | 0.1038 | 0.2039 | 0.3917 | 0.0214 | 0.707 |
| 129 | 26.03 | 0.1571 | 0.2659 | 0.4885 | 0.1000 | 0.435 |
| 130 | 27.27 | 0.1160 | 0.2462 | 0.4829 | 0.0934 | 0.469 |
| 131 | 27.42 | 0.1509 | 0.2975 | 0.5689 | 0.0735 | 0.429 |
| 132 | 27.59 | 0.1124 | 0.2453 | 0.4843 | 0.1816 | 0.373 |
| 133 | 27.89 | 0.0904 | 0.1928 | 0.3786 | 0.0000 | 0.825 |
| 134 | 28.22 | 0.1058 | 0.2072 | 0.3972 | 0.2249 | 0.368 |
| 135 | 28.56 | 0.1280 | 0.2554 | 0.4862 | 0.0541 | 0.514 |
| 136 | 29.42 | 0.1960 | 0.3953 | 0.7495 | 0.6119 | 0.158 |
| 137 | 29.45 | 0.1894 | 0.3979 | 0.7653 | 0.2350 | 0.251 |
| 138 | 29.85 | 0.1571 | 0.3095 | 0.5856 | 0.7860 | 0.145 |
| 139 | 29.92 | 0.1489 | 0.2769 | 0.5142 | 0.0015 | 0.572 |
| 140 | 29.93 | 0.1677 | 0.2877 | 0.5218 | 0.0132 | 0.529 |
| 141 | 30.31 | 0.1304 | 0.2863 | 0.5558 | 0.0148 | 0.529 |
| 142 | 30.62 | 0.1370 | 0.2497 | 0.4608 | 0.0042 | 0.627 |
| 143 | 30.71 | 0.1802 | 0.3083 | 0.5564 | 0.0000 | 0.516 |
| 144 | 30.80 | 0.1885 | 0.3186 | 0.5728 | 0.0093 | 0.485 |
| 145 | 30.91 | 0.1176 | 0.2117 | 0.3891 | 0.0179 | 0.693 |
| 146 | 31.14 | 0.1276 | 0.2289 | 0.4195 | 0.0098 | 0.667 |
| 147 | 31.32 | 0.1110 | 0.2142 | 0.3999 | 0.0251 | 0.665 |
| 148 | 31.88 | 0.1311 | 0.2689 | 0.5090 | 0.0143 | 0.562 |
| 149 | 32.27 | 0.1298 | 0.2687 | 0.5065 | 0.0212 | 0.549 |
| 150 | 32.31 | 0.1264 | 0.2553 | 0.4776 | 0.0160 | 0.587 |
| 151 | 32.37 | 0.1365 | 0.2677 | 0.4972 | 0.0357 | 0.525 |
| 152 | 32.63 | 0.1843 | 0.3215 | 0.5775 | 0.0062 | 0.486 |
| 153 | 32.67 | 0.1833 | 0.3007 | 0.5285 | 0.0037 | 0.523 |
| 154 | 32.82 | 0.1498 | 0.2749 | 0.5008 | 0.0098 | 0.559 |
| 155 | 33.13 | 0.1391 | 0.2500 | 0.4509 | 0.0089 | 0.615 |
| 156 | 33.31 | 0.1477 | 0.2437 | 0.4266 | 0.0215 | 0.600 |
| 157 | 33.48 | 0.1462 | 0.2715 | 0.4926 | 0.1079 | 0.419 |
| 158 | 33.73 | 0.1550 | 0.2967 | 0.5400 | 0.1391 | 0.365 |
| 159 | 34.14 | 0.1545 | 0.2777 | 0.4980 | 0.2167 | 0.322 |
| 160 | 34.42 | 0.2036 | 0.3662 | 0.6580 | 0.1164 | 0.330 |
| 161 | 34.52 | 0.1836 | 0.3248 | 0.5784 | 0.0307 | 0.448 |
| 162 | 34.64 | 0.1567 | 0.2599 | 0.4505 | 0.2584 | 0.307 |
| 163 | 35.12 | 0.2219 | 0.3285 | 0.5457 | 0.0221 | 0.454 |
| 164 | 35.26 | 0.1499 | 0.2807 | 0.5065 | 0.0175 | 0.534 |
| 165 | 35.31 | 0.2524 | 0.3989 | 0.6820 | 0.0043 | 0.395 |
| 166 | 35.95 | 0.1446 | 0.2504 | 0.4384 | 0.0000 | 0.636 |
| 167 | 36.76 | 0.1855 | 0.3344 | 0.5911 | 0.0100 | 0.462 |
| 168 | 36.93 | 0.1768 | 0.2819 | 0.4773 | 0.0107 | 0.544 |
| 169 | 37.28 | 0.1860 | 0.3124 | 0.5383 | 0.0067 | 0.499 |
| 170 | 37.93 | 0.2093 | 0.3714 | 0.6507 | 0.0156 | 0.411 |
| 171 | 38.33 | 0.1565 | 0.2644 | 0.4552 | 0.0084 | 0.583 |

Over the whole mesh at 300 K, with the branches numbered by frequency and the means weighted by heat capacity:

| Branch | Mean THz | Heat capacity (kJ/(m³ K)) | Mean speed (km/s) | Mean width (THz) | Particle conductivity (mW/(m K)) |
| --- | --- | --- | --- | --- | --- |
| 1 | 1.40 | 21.6 | 1.396 | 0.0645 | 214.0 |
| 2 | 1.56 | 21.5 | 1.413 | 0.0433 | 242.9 |
| 3 | 1.73 | 21.5 | 0.970 | 0.0472 | 42.2 |
| 4 | 1.94 | 21.8 | 1.049 | 0.0494 | 50.9 |
| 5 | 2.07 | 21.8 | 0.906 | 0.0470 | 36.1 |
| 6 | 2.23 | 21.7 | 1.124 | 0.0482 | 86.7 |
| 7 | 2.38 | 21.7 | 0.812 | 0.0557 | 18.2 |
| 8 | 2.51 | 21.7 | 0.780 | 0.0627 | 16.2 |
| 9 | 2.62 | 21.6 | 0.839 | 0.0583 | 19.1 |
| 10 | 2.73 | 21.6 | 0.705 | 0.0603 | 13.3 |
| 11 | 2.82 | 21.6 | 0.678 | 0.0699 | 10.0 |
| 12 | 2.93 | 21.6 | 0.643 | 0.0727 | 8.2 |
| 13 | 3.02 | 21.5 | 0.609 | 0.0756 | 9.0 |
| 14 | 3.12 | 21.5 | 0.709 | 0.0802 | 9.8 |
| 15 | 3.24 | 21.5 | 0.588 | 0.0853 | 7.1 |
| 16 | 3.36 | 21.4 | 0.623 | 0.0866 | 8.1 |
| 17 | 3.48 | 21.4 | 0.600 | 0.0823 | 6.6 |
| 18 | 3.58 | 21.4 | 0.649 | 0.0920 | 6.5 |
| 19 | 3.69 | 21.3 | 0.522 | 0.0973 | 3.8 |
| 20 | 3.79 | 21.3 | 0.494 | 0.0916 | 3.7 |
| 21 | 3.89 | 21.3 | 0.561 | 0.0923 | 5.0 |
| 22 | 3.98 | 21.2 | 0.511 | 0.0931 | 3.9 |
| 23 | 4.08 | 21.2 | 0.468 | 0.0916 | 3.8 |
| 24 | 4.16 | 21.2 | 0.451 | 0.1018 | 2.8 |
| 25 | 4.25 | 21.1 | 0.414 | 0.1085 | 2.2 |
| 26 | 4.35 | 21.1 | 0.442 | 0.1176 | 2.4 |
| 27 | 4.44 | 21.1 | 0.415 | 0.1224 | 1.9 |
| 28 | 4.52 | 21.0 | 0.522 | 0.1215 | 3.4 |
| 29 | 4.62 | 21.0 | 0.488 | 0.1237 | 2.5 |
| 30 | 4.71 | 20.9 | 0.453 | 0.1229 | 2.2 |
| 31 | 4.80 | 20.9 | 0.482 | 0.1291 | 2.6 |
| 32 | 4.90 | 20.9 | 0.422 | 0.1342 | 2.0 |
| 33 | 4.99 | 20.8 | 0.465 | 0.1346 | 2.3 |
| 34 | 5.09 | 20.8 | 0.544 | 0.1388 | 2.9 |
| 35 | 5.18 | 20.7 | 0.553 | 0.1388 | 3.1 |
| 36 | 5.29 | 20.7 | 0.540 | 0.1466 | 2.9 |
| 37 | 5.38 | 20.6 | 0.487 | 0.1426 | 2.4 |
| 38 | 5.48 | 20.6 | 0.608 | 0.1533 | 3.4 |
| 39 | 5.60 | 20.5 | 0.522 | 0.1591 | 2.3 |
| 40 | 5.72 | 20.5 | 0.579 | 0.1526 | 2.9 |
| 41 | 5.82 | 20.4 | 0.545 | 0.1612 | 2.5 |
| 42 | 5.93 | 20.4 | 0.473 | 0.1757 | 1.8 |
| 43 | 6.04 | 20.3 | 0.497 | 0.1729 | 2.0 |
| 44 | 6.16 | 20.3 | 0.473 | 0.1800 | 1.8 |
| 45 | 6.27 | 20.2 | 0.574 | 0.1935 | 2.3 |
| 46 | 6.43 | 20.1 | 0.465 | 0.1862 | 1.5 |
| 47 | 6.55 | 20.1 | 0.409 | 0.1878 | 1.3 |
| 48 | 6.66 | 20.0 | 0.416 | 0.1959 | 1.1 |
| 49 | 6.84 | 19.9 | 0.478 | 0.2105 | 1.4 |
| 50 | 6.97 | 19.8 | 0.384 | 0.2097 | 0.9 |
| 51 | 7.07 | 19.8 | 0.397 | 0.2116 | 1.0 |
| 52 | 7.20 | 19.7 | 0.592 | 0.2233 | 1.9 |
| 53 | 7.32 | 19.6 | 0.440 | 0.2252 | 1.1 |
| 54 | 7.46 | 19.5 | 0.428 | 0.2381 | 1.0 |
| 55 | 7.62 | 19.4 | 0.484 | 0.2377 | 1.2 |
| 56 | 7.78 | 19.3 | 0.622 | 0.2478 | 2.0 |
| 57 | 7.94 | 19.2 | 0.559 | 0.2514 | 1.6 |
| 58 | 8.30 | 19.0 | 0.458 | 0.2293 | 1.5 |
| 59 | 8.51 | 18.9 | 0.555 | 0.2352 | 1.7 |
| 60 | 8.63 | 18.8 | 0.527 | 0.2236 | 1.6 |
| 61 | 8.96 | 18.6 | 0.809 | 0.2402 | 4.1 |
| 62 | 9.10 | 18.5 | 0.742 | 0.2222 | 3.8 |
| 63 | 9.26 | 18.3 | 0.597 | 0.2096 | 2.9 |
| 64 | 9.74 | 18.0 | 0.395 | 0.2210 | 1.0 |
| 65 | 9.88 | 17.9 | 0.540 | 0.2299 | 1.9 |
| 66 | 9.98 | 17.8 | 0.529 | 0.2275 | 1.7 |
| 67 | 10.36 | 17.5 | 0.385 | 0.3479 | 0.5 |
| 68 | 10.52 | 17.4 | 0.516 | 0.3088 | 1.2 |
| 69 | 10.63 | 17.3 | 0.567 | 0.3087 | 1.3 |
| 70 | 10.77 | 17.2 | 0.426 | 0.3095 | 0.8 |
| 71 | 10.87 | 17.2 | 0.347 | 0.3285 | 0.4 |
| 72 | 10.98 | 17.1 | 0.364 | 0.3187 | 0.5 |
| 73 | 11.11 | 17.0 | 0.468 | 0.3612 | 0.7 |
| 74 | 11.25 | 16.9 | 0.470 | 0.3601 | 0.8 |
| 75 | 11.39 | 16.8 | 0.334 | 0.3632 | 0.3 |
| 76 | 11.60 | 16.6 | 0.288 | 0.3521 | 0.3 |
| 77 | 11.75 | 16.5 | 0.240 | 0.3510 | 0.2 |
| 78 | 11.93 | 16.3 | 0.215 | 0.3031 | 0.2 |
| 79 | 12.21 | 16.1 | 0.564 | 0.2323 | 1.7 |
| 80 | 12.31 | 16.0 | 0.571 | 0.2222 | 1.8 |
| 81 | 12.45 | 15.9 | 0.468 | 0.2495 | 1.4 |
| 82 | 12.63 | 15.8 | 0.277 | 0.2452 | 0.4 |
| 83 | 12.71 | 15.7 | 0.255 | 0.2475 | 0.3 |
| 84 | 12.93 | 15.6 | 0.367 | 0.2274 | 0.6 |
| 85 | 13.30 | 15.3 | 0.198 | 0.2425 | 0.2 |
| 86 | 13.45 | 15.1 | 0.237 | 0.2239 | 0.2 |
| 87 | 13.52 | 15.1 | 0.213 | 0.2299 | 0.2 |
| 88 | 13.97 | 14.7 | 0.314 | 0.2339 | 0.4 |
| 89 | 14.05 | 14.6 | 0.243 | 0.2330 | 0.3 |
| 90 | 14.14 | 14.6 | 0.195 | 0.2280 | 0.2 |
| 91 | 14.57 | 14.2 | 0.350 | 0.2703 | 0.4 |
| 92 | 14.73 | 14.1 | 0.319 | 0.2600 | 0.4 |
| 93 | 14.89 | 14.0 | 0.352 | 0.2765 | 0.4 |
| 94 | 15.15 | 13.8 | 0.366 | 0.2686 | 0.5 |
| 95 | 15.26 | 13.7 | 0.364 | 0.2593 | 0.5 |
| 96 | 15.35 | 13.6 | 0.318 | 0.2721 | 0.4 |
| 97 | 15.56 | 13.4 | 0.256 | 0.2385 | 0.2 |
| 98 | 15.63 | 13.4 | 0.212 | 0.2302 | 0.2 |
| 99 | 15.70 | 13.3 | 0.192 | 0.2299 | 0.1 |
| 100 | 16.09 | 13.0 | 0.474 | 0.2521 | 0.9 |
| 101 | 16.21 | 12.9 | 0.595 | 0.2623 | 1.2 |
| 102 | 16.31 | 12.8 | 0.617 | 0.2517 | 1.3 |
| 103 | 16.64 | 12.6 | 0.562 | 0.2062 | 1.8 |
| 104 | 16.71 | 12.5 | 0.660 | 0.1935 | 2.5 |
| 105 | 16.81 | 12.4 | 0.628 | 0.2143 | 2.2 |
| 106 | 17.05 | 12.2 | 0.404 | 0.2022 | 0.7 |
| 107 | 17.14 | 12.2 | 0.438 | 0.1982 | 0.8 |
| 108 | 17.27 | 12.0 | 0.540 | 0.1974 | 1.1 |
| 109 | 17.62 | 11.8 | 0.792 | 0.1761 | 3.3 |
| 110 | 17.75 | 11.7 | 0.768 | 0.1772 | 2.9 |
| 111 | 17.84 | 11.6 | 0.760 | 0.1762 | 2.9 |
| 112 | 18.23 | 11.3 | 0.270 | 0.1950 | 0.3 |
| 113 | 18.37 | 11.2 | 0.200 | 0.1977 | 0.2 |
| 114 | 18.50 | 11.1 | 0.210 | 0.2058 | 0.2 |
| 115 | 18.76 | 10.9 | 0.423 | 0.3163 | 0.4 |
| 116 | 18.98 | 10.7 | 0.455 | 0.2931 | 0.5 |
| 117 | 19.13 | 10.6 | 0.412 | 0.2630 | 0.5 |
| 118 | 19.32 | 10.5 | 0.414 | 0.2747 | 0.5 |
| 119 | 19.43 | 10.4 | 0.368 | 0.2825 | 0.3 |
| 120 | 19.54 | 10.3 | 0.478 | 0.2880 | 0.6 |
| 121 | 19.87 | 10.1 | 0.496 | 0.3213 | 0.6 |
| 122 | 20.03 | 9.9 | 0.337 | 0.3035 | 0.2 |
| 123 | 20.17 | 9.8 | 0.437 | 0.2954 | 0.4 |
| 124 | 20.97 | 9.3 | 0.347 | 0.2868 | 0.3 |
| 125 | 21.08 | 9.2 | 0.443 | 0.2990 | 0.4 |
| 126 | 21.19 | 9.1 | 0.475 | 0.2921 | 0.5 |
| 127 | 26.06 | 6.1 | 0.381 | 1.3223 | 0.1 |
| 128 | 26.15 | 6.0 | 0.359 | 0.4977 | 0.1 |
| 129 | 26.21 | 6.0 | 0.334 | 0.4863 | 0.1 |
| 130 | 27.01 | 5.6 | 0.549 | 0.4353 | 0.3 |
| 131 | 27.18 | 5.5 | 0.486 | 0.3094 | 0.3 |
| 132 | 27.31 | 5.4 | 0.588 | 0.4718 | 0.3 |
| 133 | 28.03 | 5.1 | 0.262 | 0.5674 | 0.1 |
| 134 | 28.22 | 5.0 | 0.360 | 0.4762 | 0.1 |
| 135 | 28.39 | 4.9 | 0.462 | 0.4595 | 0.3 |
| 136 | 29.05 | 4.6 | 0.584 | 0.4778 | 0.3 |
| 137 | 29.39 | 4.5 | 0.309 | 1.1932 | 0.1 |
| 138 | 29.61 | 4.4 | 0.375 | 0.7142 | 0.1 |
| 139 | 29.94 | 4.3 | 0.299 | 0.3085 | 0.1 |
| 140 | 30.20 | 4.2 | 0.356 | 0.3647 | 0.1 |
| 141 | 30.35 | 4.1 | 0.214 | 0.3057 | 0.0 |
| 142 | 30.51 | 4.0 | 0.365 | 0.2830 | 0.1 |
| 143 | 30.78 | 3.9 | 0.196 | 0.6629 | 0.0 |
| 144 | 31.07 | 3.8 | 0.364 | 0.3594 | 0.1 |
| 145 | 31.27 | 3.7 | 0.433 | 0.3109 | 0.2 |
| 146 | 31.48 | 3.7 | 0.617 | 0.2779 | 0.3 |
| 147 | 31.75 | 3.6 | 0.664 | 0.3321 | 0.4 |
| 148 | 32.01 | 3.5 | 0.465 | 0.3154 | 0.2 |
| 149 | 32.29 | 3.4 | 0.491 | 0.3275 | 0.2 |
| 150 | 32.48 | 3.3 | 0.419 | 0.4047 | 0.1 |
| 151 | 32.89 | 3.2 | 0.737 | 0.3333 | 0.3 |
| 152 | 33.10 | 3.1 | 0.838 | 0.3411 | 0.4 |
| 153 | 33.24 | 3.1 | 0.942 | 0.3748 | 0.6 |
| 154 | 33.41 | 3.0 | 0.867 | 0.3907 | 0.4 |
| 155 | 33.65 | 2.9 | 0.921 | 0.4206 | 0.4 |
| 156 | 33.83 | 2.9 | 0.795 | 0.4763 | 0.3 |
| 157 | 34.05 | 2.8 | 0.898 | 0.3890 | 0.4 |
| 158 | 34.28 | 2.8 | 0.953 | 0.3955 | 0.4 |
| 159 | 34.48 | 2.7 | 0.817 | 0.3737 | 0.4 |
| 160 | 34.63 | 2.7 | 0.562 | 0.3874 | 0.2 |
| 161 | 34.79 | 2.6 | 0.465 | 0.3631 | 0.1 |
| 162 | 34.95 | 2.6 | 0.535 | 0.3370 | 0.2 |
| 163 | 35.14 | 2.5 | 0.347 | 0.3311 | 0.1 |
| 164 | 35.25 | 2.5 | 0.341 | 0.3261 | 0.1 |
| 165 | 35.51 | 2.4 | 0.848 | 0.3444 | 0.4 |
| 166 | 36.19 | 2.3 | 0.911 | 0.3170 | 0.8 |
| 167 | 36.43 | 2.2 | 0.873 | 0.2903 | 0.4 |
| 168 | 36.63 | 2.2 | 0.979 | 0.3083 | 0.5 |
| 169 | 37.16 | 2.0 | 0.848 | 0.3829 | 0.3 |
| 170 | 37.70 | 1.9 | 0.986 | 0.3881 | 0.4 |
| 171 | 38.17 | 1.8 | 1.317 | 0.3548 | 0.6 |

The heat capacity comes to 2.33 MJ/(m³ K), and the last column to 0.973 W/(m K). The mean mode moves at 0.53 km/s and has a width of 0.21 THz, against a mean spacing between branches of 39.06/171 = 0.23 THz. Weighted by the particle conductivity, the median speed is 2.39 km/s, the median lifetime 6.3 ps and the median mean free path 16 nm.

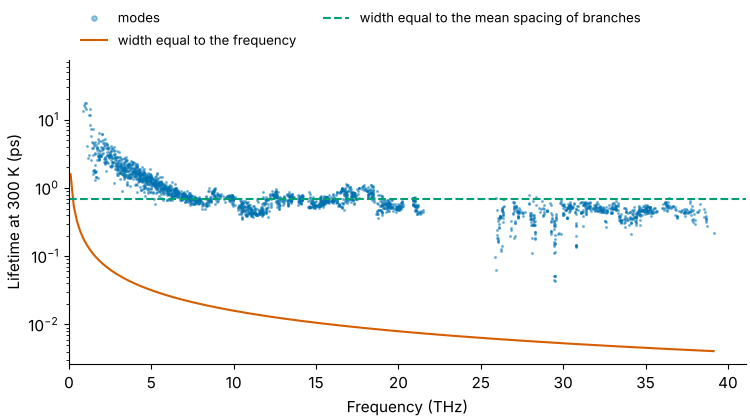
The lifetimes at 300 K of 2,500 modes of S3, picked at random from the mesh's distinct wave vectors. Modes below the dashed line overlap their neighbours, as do some above it where branches crowd. Below the solid line a mode would hardly oscillate, and none of those drawn lies there.

#### The conductivity

Conductivities are in W/(m K). x, y and z are the Cartesian axes in which the conventional cell's unit vectors are a = (1.000, 0.000, 0.000), b = (−0.174, 0.985, 0.000), c = (−0.158, −0.280, 0.947).

| T (K) | xx | yy | zz | yz | xz | xy | Mean as particles | Mean between branches | Mean in total | Width ÷ frequency, capped at 100%, mean by heat capacity |
| --- | --- | --- | --- | --- | --- | --- | --- | --- | --- | --- |
| 50 | 8.790 | 9.606 | 8.318 | −0.592 | −0.969 | 0.972 | 8.875 | 0.030 | 8.905 | 0.2% |
| 100 | 3.534 | 3.515 | 3.148 | −0.106 | −0.275 | 0.286 | 3.244 | 0.155 | 3.399 | 0.7% |
| 150 | 2.439 | 2.299 | 2.107 | −0.036 | −0.134 | 0.145 | 2.001 | 0.280 | 2.281 | 1.2% |
| 200 | 2.013 | 1.824 | 1.705 | −0.006 | −0.078 | 0.087 | 1.465 | 0.383 | 1.847 | 1.6% |
| 300 | 1.677 | 1.451 | 1.402 | 0.025 | −0.032 | 0.038 | 0.973 | 0.537 | 1.510 | 2.3% |
| 400 | 1.552 | 1.316 | 1.303 | 0.044 | −0.011 | 0.018 | 0.740 | 0.650 | 1.390 | 2.9% |
| 500 | 1.491 | 1.257 | 1.266 | 0.056 | 0.001 | 0.006 | 0.601 | 0.737 | 1.338 | 3.5% |
| 600 | 1.454 | 1.229 | 1.252 | 0.066 | 0.009 | −0.001 | 0.507 | 0.805 | 1.312 | 4.1% |
| 750 | 1.419 | 1.212 | 1.248 | 0.077 | 0.017 | −0.009 | 0.411 | 0.882 | 1.293 | 5.1% |
| 900 | 1.398 | 1.208 | 1.253 | 0.085 | 0.023 | −0.014 | 0.346 | 0.940 | 1.286 | 6.0% |

At 300 K the principal values are 1.38, 1.46 and 1.69, and the terms between branches give 36% of the mean. From 300 to 600 K the mean goes as T to the power −0.20, where particles with a classical heat capacity would give −1. The value at 50 K hangs on few modes, and is the least sure.

With the heat capacity C, the mean conductivity gives the diffusivity κ/C, which sets how fast a change of temperature spreads, and the effusivity √(κC), which sets how much heat a surface takes up.

| T (K) | κ (W/(m K)) | C (MJ/(m³ K)) | Diffusivity (mm²/s) | Effusivity (W √s/(m² K)) |
| --- | --- | --- | --- | --- |
| 100 | 3.40 | 0.952 | 3.57 | 1800 |
| 300 | 1.51 | 2.33 | 0.648 | 1880 |
| 600 | 1.31 | 3.17 | 0.414 | 2040 |

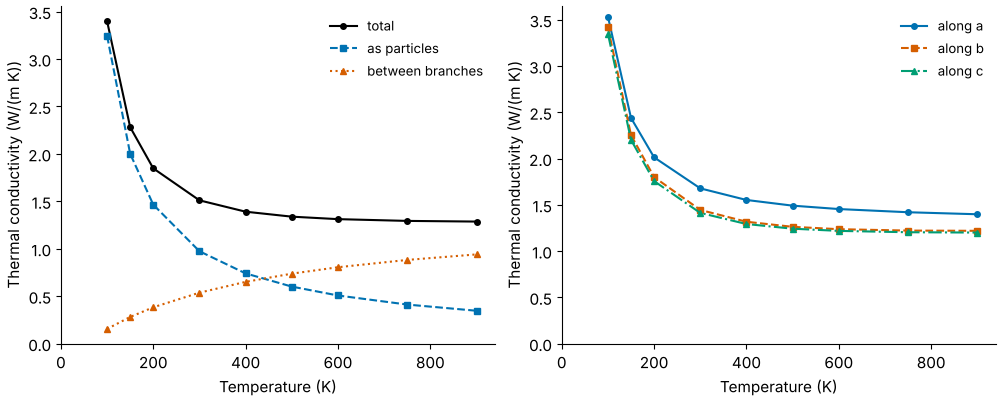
The lattice's thermal conductivity of S3, from the first run (on a mesh, with Lorentzian lines), as the mean over directions with its two parts (left), and in total along the conventional cell's axes (right).

#### Which phonons carry it

| Frequency (THz) | Particle conductivity at 300 K (mW/(m K)) |
| --- | --- |
| 0.00 to 1.96 | 612.0 |
| 1.96 to 3.91 | 204.9 |
| 3.91 to 5.87 | 54.8 |
| 5.87 to 7.83 | 21.6 |
| 7.83 to 9.79 | 19.0 |
| 9.79 to 11.74 | 10.7 |
| 11.74 to 13.70 | 7.1 |
| 13.70 to 15.66 | 3.9 |
| 15.66 to 17.61 | 15.2 |
| 17.61 to 19.57 | 9.7 |
| 19.57 to 21.53 | 2.7 |
| 21.53 to 23.49 | 0.0 |
| 23.49 to 25.44 | 0.0 |
| 25.44 to 27.40 | 1.0 |
| 27.40 to 29.36 | 1.0 |
| 29.36 to 31.31 | 0.9 |
| 31.31 to 33.27 | 2.5 |
| 33.27 to 35.23 | 3.0 |
| 35.23 to 37.18 | 2.1 |
| 37.18 to 39.14 | 1.2 |

| Mean free path up to (nm) | Share of the particle conductivity |
| --- | --- |
| 0.24 | 1.0% |
| 0.48 | 4.6% |
| 0.96 | 12.3% |
| 1.9 | 22.0% |
| 3.9 | 31.2% |
| 7.7 | 41.7% |
| 15 | 48.6% |
| 31 | 57.8% |

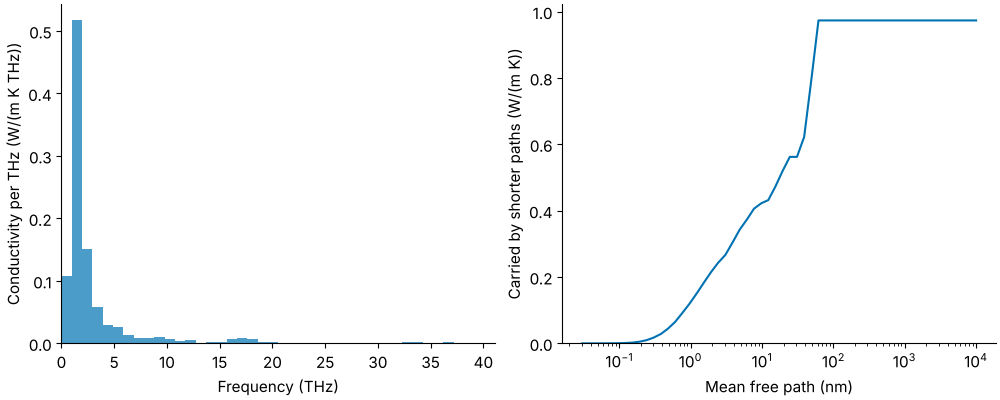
Which phonons of S3 carry the particle part of the conductivity at 300 K, by frequency (left) and accumulated over mean free path (right). Half of it comes from under 1.7 THz, and half from paths shorter than 16 nm.

Walls a distance L apart add a rate of about v/L to each mode. This is the mean conductivity with them, taking the terms between branches as unchanged, beside that of an isotopically pure crystal.

| T (K) | Large crystal | L = 10 nm | L = 30 nm | L = 100 nm | L = 1,000 nm | No isotopes |
| --- | --- | --- | --- | --- | --- | --- |
| 100 | 3.40 | 0.872 | 1.36 | 2.03 | 3.10 | 3.48 |
| 300 | 1.51 | 1.00 | 1.18 | 1.35 | 1.49 | 1.52 |
| 600 | 1.31 | 1.12 | 1.20 | 1.27 | 1.31 | 1.32 |

#### Convergence

At 300 K, as means over directions in W/(m K):

| Run | Wave vectors | Range of the constants (Å) | As particles | Between branches | Total |
| --- | --- | --- | --- | --- | --- |
| Main | 72 | 4.86 | 0.973 | 0.537 | 1.510 |
| Coarser mesh | 24 | 4.86 | 0.479 | 0.558 | 1.037 |
| Coarser mesh and shorter range | 24 | 3.98 | 0.409 | 0.575 | 0.985 |

The runs' differences give an error bar on the mean at 300 K. Where the finer mesh gives more, what a mesh misses is taken to go as its spacing.

| Source | Arithmetic | Change (W/(m K)) |
| --- | --- | --- |
| Mesh, carried on to an endless one | (1.510 − 1.037)/(∛(72/24) − 1) | 1.070 |
| Range of the constants | 0.985 − 1.037 | −0.052 |

The root of the sum of their squares is 1.071 W/(m K).

A finite mesh misses the longest sound waves, and relaxation times treat collisions that keep the crystal momentum as if they resisted the flow. Both tend to make the value too low, and leaving out four-phonon scattering and defects makes it too high.

### The polymorph's values

At 300 K the mean is 1.5 ± 1.1 W/(m K). That bar is the mean's alone, and covers the mesh and the range of the third-order constants, but those constants weren't tested against DFT for S3. It doesn't cover the harmonic supercell's size, four-phonon scattering, the shift of frequencies with temperature or defects, which may matter more.

At 300 K S3 conducts 1.68, 1.44 and 1.41 W/(m K) along its conventional axes a, b and c. Half of its particle part comes from mean free paths under 16 nm, and grains of 30 nm would bring the mean down to 1.18 W/(m K).

In S3 a coarser mesh changes the value at 300 K by −31%, so it isn't converged to better than that. For Zn in S3 44% of the rms force isn't harmonic at 600 K, so that element's motion is rough from there. No separate long-range electric term is added to the phonons, so the splitting of longitudinal from transverse optical modes is missing at Γ and rough near it. The values are for a perfect crystal, and assume that the phase survives at each temperature.



## Inelastic neutron scattering of polymorph S3

The phonons here are calculated in the learned interatomic potential that was used for the structure search.

A neutron that creates a phonon loses that phonon's energy, so the scattering at each momentum transfer Q maps the spectrum. For one mode of angular frequency ω and eigenvector e, the strength is |Σ b·exp(−Q·U·Q/2)·(Q·e)/√m|²·(n + 1)·ħ/(2ω). Σ runs over the primitive cell's N atoms, b is the natural element's coherent scattering length in pymatgen's table, U the atom's mean square displacement, m its mass and n the mode's occupation. The dynamical matrix is taken at Q with the atoms' positions in its phases, so e already holds the phase factor through which the atoms interfere. S(Q, E) is the sum of the strengths in an energy bin, averaged over the directions of Q, and divided by N and by the bin's width. Modes under 0.1 THz are left out.

Polymorph S3's values are those of ordering S2 (P1, 57 atoms) alone. It stands for 100% of the weight at 300 K, which is its own and that of any other orderings that weren't calculated and are assigned to it. It is periodic, so disorder among the sites isn't included.

### Polymorph S3

The phonons are the learned potential's, from a supercell of 2964 atoms. In each of 40 shells of Q, 0.25 1/Å thick, 100 vectors were drawn at random. The table gives S(Q, E) in thousandths of fm² per meV and atom, averaged over ranges of Q in 1/Å. Empty rows are skipped. Below the optical modes the scattering comes from few of the vectors, and is the least sure. Warming fills the low modes, but its thermal factor also weakens every one-phonon line, so the warm spectrum can lie under the cold one at high energies.

| Energy (meV) | 20 K, Q 0 to 2 | 20 K, Q 2 to 4 | 20 K, Q 4 to 6 | 20 K, Q 6 to 8 | 20 K, Q 8 to 10 | 300 K, Q 2 to 10 |
| --- | --- | --- | --- | --- | --- | --- |
| 0.0 to 2.6 | 0.1 | 1.7 | 4.1 | 13.1 | 24.7 | 80.3 |
| 2.6 to 5.2 | 0.4 | 3.8 | 18.5 | 27.7 | 41.1 | 102.6 |
| 5.2 to 7.8 | 1.6 | 18.5 | 53.4 | 84.0 | 134.4 | 220.6 |
| 7.8 to 10.3 | 1.7 | 19.2 | 57.7 | 98.0 | 143.4 | 188.1 |
| 10.3 to 12.9 | 2.0 | 21.0 | 60.5 | 103.5 | 160.6 | 166.1 |
| 12.9 to 15.5 | 1.8 | 19.5 | 53.2 | 91.8 | 140.8 | 125.3 |
| 15.5 to 18.1 | 2.1 | 21.8 | 63.2 | 99.2 | 158.2 | 124.0 |
| 18.1 to 20.7 | 2.2 | 20.1 | 56.5 | 89.6 | 141.9 | 101.7 |
| 20.7 to 23.3 | 1.8 | 15.9 | 45.0 | 72.1 | 114.6 | 76.0 |
| 23.3 to 25.8 | 1.6 | 12.5 | 34.8 | 55.8 | 89.3 | 55.5 |
| 25.8 to 28.4 | 1.4 | 11.0 | 29.9 | 48.4 | 76.1 | 44.9 |
| 28.4 to 31.0 | 1.7 | 11.2 | 32.2 | 49.9 | 79.0 | 44.4 |
| 31.0 to 33.6 | 1.2 | 7.1 | 20.6 | 31.9 | 55.2 | 28.5 |
| 33.6 to 36.2 | 0.8 | 5.7 | 17.9 | 26.0 | 44.6 | 22.7 |
| 36.2 to 38.8 | 0.6 | 4.3 | 12.7 | 19.7 | 32.3 | 16.3 |
| 38.8 to 41.4 | 0.9 | 5.9 | 16.8 | 28.1 | 44.8 | 21.7 |
| 41.4 to 43.9 | 0.8 | 4.5 | 14.1 | 21.4 | 35.3 | 16.8 |
| 43.9 to 46.5 | 1.3 | 8.3 | 23.8 | 36.7 | 60.6 | 28.5 |
| 46.5 to 49.1 | 0.8 | 5.5 | 15.4 | 24.3 | 41.2 | 18.4 |
| 49.1 to 51.7 | 0.7 | 4.3 | 13.4 | 20.8 | 33.3 | 15.1 |
| 51.7 to 54.3 | 0.8 | 5.6 | 16.3 | 27.0 | 40.7 | 18.8 |
| 54.3 to 56.9 | 0.6 | 4.1 | 12.3 | 19.7 | 31.4 | 13.8 |
| 56.9 to 59.4 | 0.7 | 3.9 | 11.7 | 18.5 | 31.3 | 13.1 |
| 59.4 to 62.0 | 0.7 | 3.7 | 12.0 | 17.4 | 31.3 | 12.7 |
| 62.0 to 64.6 | 0.8 | 4.4 | 14.3 | 22.1 | 37.9 | 15.3 |
| 64.6 to 67.2 | 0.6 | 3.9 | 12.7 | 19.6 | 32.4 | 13.5 |
| 67.2 to 69.8 | 0.5 | 3.2 | 11.1 | 17.8 | 29.6 | 12.3 |
| 69.8 to 72.4 | 0.7 | 4.0 | 14.0 | 22.4 | 36.9 | 15.3 |
| 72.4 to 75.0 | 0.3 | 1.4 | 5.6 | 8.6 | 13.8 | 5.9 |
| 75.0 to 77.5 | 0.6 | 2.9 | 11.0 | 17.6 | 29.6 | 12.0 |
| 77.5 to 80.1 | 0.5 | 2.6 | 10.1 | 15.7 | 26.3 | 10.7 |
| 80.1 to 82.7 | 0.5 | 2.5 | 9.6 | 15.3 | 25.8 | 10.4 |
| 82.7 to 85.3 | 0.3 | 1.2 | 4.7 | 7.4 | 12.3 | 5.0 |
| 85.3 to 87.9 | 0.4 | 1.7 | 5.6 | 10.1 | 15.4 | 6.5 |
| 87.9 to 90.5 | 0.1 | 0.4 | 1.3 | 2.1 | 3.7 | 1.5 |
| 106.0 to 108.6 | 0.4 | 1.5 | 4.5 | 8.3 | 12.4 | 5.4 |
| 108.6 to 111.1 | 0.2 | 1.1 | 2.3 | 5.3 | 7.5 | 3.3 |
| 111.1 to 113.7 | 0.3 | 2.3 | 3.9 | 9.7 | 12.3 | 5.7 |
| 113.7 to 116.3 | 0.2 | 0.9 | 2.5 | 5.5 | 7.4 | 3.3 |
| 116.3 to 118.9 | 0.3 | 1.4 | 3.9 | 7.3 | 11.1 | 4.8 |
| 118.9 to 121.5 | 0.2 | 0.9 | 2.1 | 5.1 | 6.5 | 2.9 |
| 121.5 to 124.1 | 0.3 | 1.9 | 4.2 | 8.7 | 12.5 | 5.5 |
| 124.1 to 126.7 | 0.3 | 2.2 | 4.1 | 10.5 | 12.5 | 5.8 |
| 126.7 to 129.2 | 0.3 | 1.9 | 3.8 | 9.1 | 11.3 | 5.2 |
| 129.2 to 131.8 | 0.2 | 1.8 | 2.8 | 7.5 | 8.7 | 4.1 |
| 131.8 to 134.4 | 0.3 | 2.2 | 3.4 | 9.2 | 10.3 | 5.0 |
| 134.4 to 137.0 | 0.2 | 1.7 | 2.8 | 7.7 | 8.7 | 4.1 |
| 137.0 to 139.6 | 0.3 | 2.5 | 3.7 | 10.1 | 12.2 | 5.6 |
| 139.6 to 142.2 | 0.2 | 2.2 | 3.1 | 8.5 | 10.1 | 4.7 |
| 142.2 to 144.7 | 0.3 | 3.1 | 4.2 | 11.6 | 14.1 | 6.4 |
| 144.7 to 147.3 | 0.2 | 2.2 | 3.1 | 8.6 | 10.4 | 4.7 |
| 147.3 to 149.9 | 0.1 | 0.8 | 1.0 | 2.9 | 3.4 | 1.5 |
| 149.9 to 152.5 | 0.1 | 1.4 | 1.8 | 4.9 | 5.9 | 2.6 |
| 152.5 to 155.1 | 0.1 | 0.8 | 1.2 | 3.6 | 3.9 | 1.8 |
| 155.1 to 157.7 | 0.1 | 0.8 | 1.2 | 3.2 | 3.8 | 1.7 |
| 157.7 to 160.3 | 0.0 | 0.3 | 0.5 | 1.1 | 1.3 | 0.6 |
| 160.3 to 162.8 | 0.0 | 0.1 | 0.1 | 0.2 | 0.4 | 0.1 |

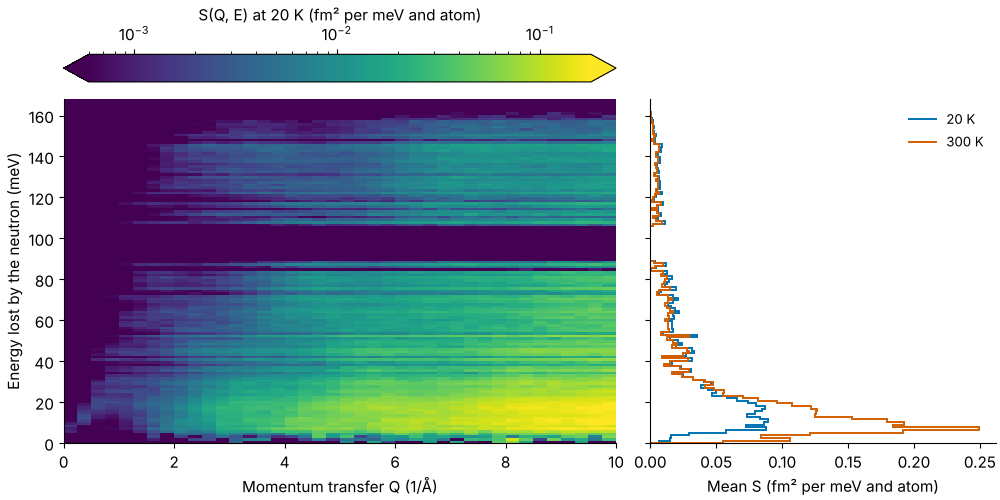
The coherent one-phonon scattering by a powder of S3 at 20 K (left, on a logarithmic scale), and its mean over Q from 2 to 10 1/Å at two temperatures (right). The speckle comes from sampling 100 vectors in each shell of Q.

These are the peaks of the mean spectrum at 20 K. A peak is a bin, 1.29 meV wide, that stands over three combined standard errors above the dip between it and any higher one. The search starts after the first bin that lies wholly above 0.1 THz, and at most the ten highest are listed.

| Energy (meV) | THz | S (fm² per meV and atom) | Standard error of S over ten batches of directions |
| --- | --- | --- | --- |
| 7.1 | 1.72 | 0.0879 | ±0.0016 |
| 11.0 | 2.66 | 0.0895 | ±0.0014 |
| 17.4 | 4.22 | 0.0867 | ±0.0013 |
| 29.1 | 7.03 | 0.0457 | ±0.0008 |
| 35.5 | 8.59 | 0.0306 | ±0.0004 |
| 40.7 | 9.84 | 0.0314 | ±0.0004 |
| 44.6 | 10.78 | 0.0329 | ±0.0005 |
| 48.5 | 11.72 | 0.0238 | ±0.0004 |
| 52.3 | 12.66 | 0.0352 | ±0.0007 |
| 64.0 | 15.47 | 0.0221 | ±0.0005 |

### Limits

As a test, six supercells were drawn from the harmonic phonons' own distribution of displacements, with zero-point motion. This is the rms force that the harmonic constants miss in them, as a share of the whole, at the first of 100, 300 and 600 K where it passes 40%. The test's supercell is smaller than the phonons', and has harmonic constants of its own. A large share need not shift an element's mean frequency much.

| T (K) | All atoms of S3 | B | O | P | Zn |
| --- | --- | --- | --- | --- | --- |
| 600 | 28% | 27% | 29% | 24% | 44% |

The bars cover the sampling alone. Incoherent scattering, absorption, scattering by several phonons and the modes' widths are left out, as is which Q and E an instrument can reach. For Zn in S3 44% of the rms force isn't harmonic at 600 K, so that element's motion is rough from there. No separate long-range electric term is added to the phonons, so the splitting of longitudinal from transverse optical modes is missing at Γ and rough near it. Neutrons are strongly absorbed by natural B, and that absorption is left out.

## Powder patterns and thermal motion of polymorph S3

DFT here is VASP in r²SCAN+rVV10.

The phonons here are calculated in the learned interatomic potential that was used for the structure search.

A powder pattern is how a laboratory would recognise the phase. The lines' places follow from the cell by Bragg's law, λ = 2d sin θ, and their strengths from the structure factor F = Σ f·exp(−2π² g·U·g)·exp(2πi g·r), summed over the atoms. Here g is the reciprocal vector of length 1/d, r an atom's place, U its tensor of mean square displacements, and f its scattering strength. For X-rays f starts at the atomic number and falls with sin θ/λ, and for neutrons it's a fixed length, which doesn't grow with the atomic number. Both come from standard tables for neutral, natural atoms. The wavelength is set to λ = 1.5406 Å (copper Kα₁) throughout.

Polymorph S3's values are those of ordering S2 (P1, 57 atoms) alone. It stands for 100% of the weight at 300 K, which is its own and that of any other orderings that weren't calculated and are assigned to it. It is periodic, so disorder among the sites isn't included.

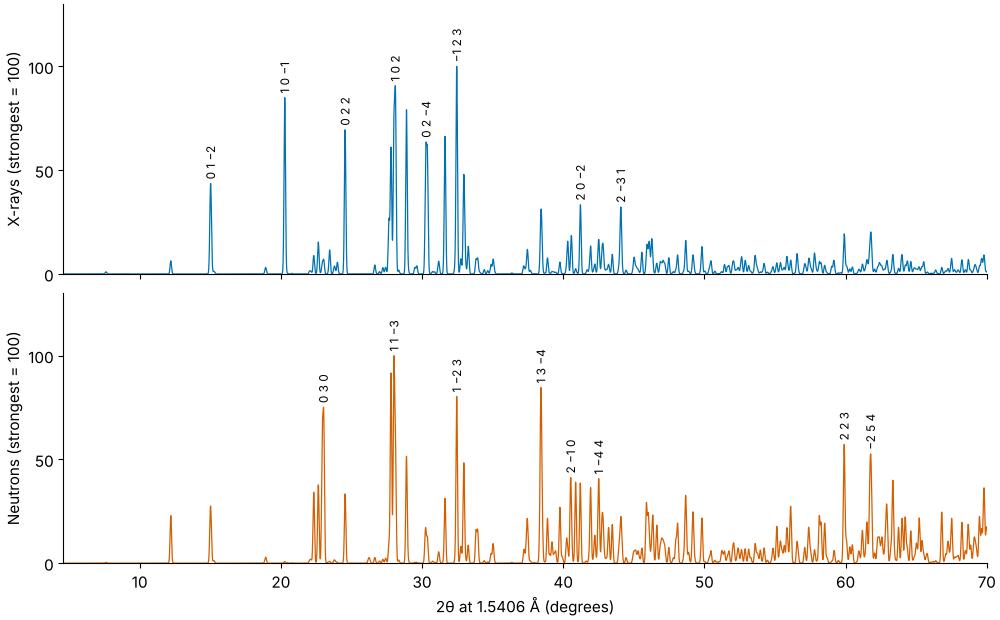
The calculated powder pattern of S3, for X-rays (top) and neutrons (bottom). Lines are given a full width of 0.12°, and some strong peaks are labelled, in the conventional cell of S3, by the reflection that adds the most at their top.

### Polymorph S3

DFT's static cell, in P1, has a = 4.493, b = 12.188 and c = 12.211 Å, with α = 103.9°, β = 99.0° and γ = 100.2°. The thermal strain comes from the learned potential's phonons in twelve strained cells. To first order it is the elastic compliance times Σ E·γ/V, where E is a mode's energy with its zero-point part, γ its Grüneisen tensor and V the volume. At 300 K that gives 0.35%, 0.54% and 0.43% along a, b and c. The cell then has a = 4.509, b = 12.253 and c = 12.263 Å, with α = 104.2°, β = 99.0° and γ = 100.3°, which is 1.1% larger in volume. The fractional coordinates are left as DFT's.

#### Thermal motion

An atom of mass m has U = Σ E·e·e*/(m·ω²), averaged over the mesh's wave vectors and summed over the branches, where E is a mode's energy with its zero-point part and e the atom's part of its eigenvector. These come from the learned potential's harmonic phonons, on a mesh of 12×4×4. A finite mesh misses a little of the longest waves' motion. At 300 K the distinct sites have the following, in Å², with B = 8π²U for the mean.

| Element and Wyckoff letter | x | y | z | Least U | Middle | Greatest | Mean U | B |
| --- | --- | --- | --- | --- | --- | --- | --- | --- |
| B a | 0.4130 | 0.1662 | 0.0028 | 0.0046 | 0.0059 | 0.0063 | 0.0056 | 0.44 |
| B a | 0.7504 | 0.8395 | 0.3413 | 0.0045 | 0.0057 | 0.0064 | 0.0056 | 0.44 |
| B a | 0.0888 | 0.5128 | 0.6835 | 0.0045 | 0.0060 | 0.0064 | 0.0057 | 0.45 |
| O a | 0.2054 | 0.3878 | 0.0028 | 0.0058 | 0.0110 | 0.0162 | 0.0110 | 0.87 |
| O a | 0.2323 | 0.6319 | 0.1277 | 0.0060 | 0.0117 | 0.0127 | 0.0101 | 0.80 |
| O a | 0.9325 | 0.9587 | 0.0612 | 0.0047 | 0.0080 | 0.0137 | 0.0088 | 0.70 |
| O a | 0.0798 | 0.1462 | 0.0026 | 0.0041 | 0.0066 | 0.0109 | 0.0072 | 0.57 |
| O a | 0.7467 | 0.7629 | 0.2299 | 0.0055 | 0.0062 | 0.0142 | 0.0086 | 0.68 |
| O a | 0.5823 | 0.2784 | 0.0778 | 0.0054 | 0.0063 | 0.0155 | 0.0091 | 0.72 |
| O a | 0.6223 | 0.6998 | 0.0173 | 0.0056 | 0.0080 | 0.0111 | 0.0082 | 0.65 |
| O a | 0.3485 | 0.8422 | 0.1208 | 0.0059 | 0.0111 | 0.0174 | 0.0115 | 0.90 |
| O a | 0.7160 | 0.4919 | 0.1348 | 0.0052 | 0.0079 | 0.0109 | 0.0080 | 0.63 |
| O a | 0.0346 | 0.7251 | 0.8723 | 0.0060 | 0.0109 | 0.0126 | 0.0098 | 0.78 |
| O a | 0.2676 | 0.4665 | 0.7638 | 0.0043 | 0.0062 | 0.0143 | 0.0083 | 0.65 |
| O a | 0.7316 | 0.4398 | 0.8815 | 0.0048 | 0.0076 | 0.0124 | 0.0083 | 0.65 |
| O a | 0.5316 | 0.0862 | 0.3083 | 0.0065 | 0.0098 | 0.0135 | 0.0099 | 0.78 |
| O a | 0.5531 | 0.3270 | 0.4584 | 0.0062 | 0.0104 | 0.0160 | 0.0109 | 0.86 |
| O a | 0.2261 | 0.6444 | 0.3890 | 0.0054 | 0.0161 | 0.0171 | 0.0129 | 1.02 |
| O a | 0.4339 | 0.8395 | 0.3610 | 0.0041 | 0.0065 | 0.0105 | 0.0070 | 0.56 |
| O a | 0.0759 | 0.4497 | 0.5668 | 0.0055 | 0.0065 | 0.0178 | 0.0100 | 0.79 |
| O a | 0.8982 | 0.9594 | 0.3411 | 0.0049 | 0.0054 | 0.0112 | 0.0072 | 0.57 |
| O a | 0.9409 | 0.4028 | 0.3552 | 0.0051 | 0.0099 | 0.0123 | 0.0091 | 0.72 |
| O a | 0.6833 | 0.5424 | 0.4723 | 0.0063 | 0.0121 | 0.0196 | 0.0127 | 1.00 |
| O a | 0.0665 | 0.1717 | 0.4370 | 0.0050 | 0.0090 | 0.0110 | 0.0083 | 0.66 |
| O a | 0.3051 | 0.3906 | 0.2141 | 0.0058 | 0.0093 | 0.0135 | 0.0095 | 0.75 |
| O a | 0.5517 | 0.0773 | 0.0359 | 0.0043 | 0.0061 | 0.0123 | 0.0076 | 0.60 |
| O a | 0.0273 | 0.1447 | 0.2034 | 0.0052 | 0.0124 | 0.0175 | 0.0117 | 0.92 |
| O a | 0.9137 | 0.7711 | 0.6805 | 0.0061 | 0.0096 | 0.0139 | 0.0099 | 0.78 |
| O a | 0.9660 | 0.0042 | 0.7905 | 0.0058 | 0.0107 | 0.0132 | 0.0099 | 0.78 |
| O a | 0.5453 | 0.3058 | 0.6902 | 0.0054 | 0.0138 | 0.0149 | 0.0114 | 0.90 |
| O a | 0.7773 | 0.5155 | 0.7076 | 0.0042 | 0.0064 | 0.0108 | 0.0071 | 0.56 |
| O a | 0.4519 | 0.1650 | 0.8827 | 0.0049 | 0.0056 | 0.0113 | 0.0073 | 0.57 |
| O a | 0.2608 | 0.6360 | 0.7004 | 0.0050 | 0.0054 | 0.0119 | 0.0074 | 0.59 |
| O a | 0.3349 | 0.0661 | 0.6719 | 0.0051 | 0.0093 | 0.0117 | 0.0087 | 0.69 |
| O a | 0.0072 | 0.2024 | 0.7562 | 0.0064 | 0.0097 | 0.0134 | 0.0098 | 0.77 |
| O a | 0.4517 | 0.8440 | 0.8080 | 0.0053 | 0.0083 | 0.0101 | 0.0079 | 0.63 |
| O a | 0.6596 | 0.0579 | 0.5070 | 0.0055 | 0.0101 | 0.0147 | 0.0101 | 0.80 |
| O a | 0.9391 | 0.8079 | 0.4313 | 0.0042 | 0.0060 | 0.0148 | 0.0084 | 0.66 |
| O a | 0.4246 | 0.8056 | 0.5588 | 0.0045 | 0.0087 | 0.0115 | 0.0083 | 0.65 |
| P a | 0.5753 | 0.4284 | 0.7564 | 0.0039 | 0.0047 | 0.0056 | 0.0047 | 0.37 |
| P a | 0.4714 | 0.7354 | 0.1234 | 0.0050 | 0.0053 | 0.0070 | 0.0058 | 0.46 |
| P a | 0.4377 | 0.3874 | 0.1060 | 0.0048 | 0.0052 | 0.0063 | 0.0054 | 0.43 |
| P a | 0.8989 | 0.0847 | 0.0785 | 0.0040 | 0.0046 | 0.0055 | 0.0047 | 0.37 |
| P a | 0.7997 | 0.4317 | 0.4628 | 0.0045 | 0.0054 | 0.0085 | 0.0061 | 0.49 |
| P a | 0.7783 | 0.0724 | 0.4003 | 0.0048 | 0.0049 | 0.0070 | 0.0056 | 0.44 |
| P a | 0.2529 | 0.7728 | 0.4330 | 0.0040 | 0.0046 | 0.0057 | 0.0048 | 0.38 |
| P a | 0.1723 | 0.1075 | 0.7711 | 0.0050 | 0.0053 | 0.0067 | 0.0056 | 0.45 |
| P a | 0.1515 | 0.7473 | 0.7677 | 0.0048 | 0.0053 | 0.0067 | 0.0056 | 0.44 |
| Zn a | 0.8436 | 0.5714 | 0.0174 | 0.0067 | 0.0084 | 0.0102 | 0.0084 | 0.66 |
| Zn a | 0.7584 | 0.8188 | 0.9344 | 0.0071 | 0.0085 | 0.0103 | 0.0086 | 0.68 |
| Zn a | 0.8603 | 0.2875 | 0.8834 | 0.0064 | 0.0077 | 0.0134 | 0.0092 | 0.72 |
| Zn a | 0.1903 | 0.2809 | 0.3323 | 0.0063 | 0.0094 | 0.0126 | 0.0094 | 0.75 |
| Zn a | 0.0725 | 0.5115 | 0.2604 | 0.0071 | 0.0084 | 0.0136 | 0.0097 | 0.76 |
| Zn a | 0.1919 | 0.9608 | 0.2185 | 0.0065 | 0.0078 | 0.0131 | 0.0091 | 0.72 |
| Zn a | 0.5619 | 0.9402 | 0.6930 | 0.0066 | 0.0111 | 0.0118 | 0.0098 | 0.77 |
| Zn a | 0.4207 | 0.1731 | 0.5591 | 0.0058 | 0.0091 | 0.0203 | 0.0117 | 0.93 |
| Zn a | 0.5549 | 0.6549 | 0.5807 | 0.0060 | 0.0093 | 0.0125 | 0.0093 | 0.73 |

| T (K) | Mean U of B | Mean U of O | Mean U of P | Mean U of Zn |
| --- | --- | --- | --- | --- |
| 0 | 0.0025 | 0.0033 | 0.0016 | 0.0020 |
| 100 | 0.0032 | 0.0044 | 0.0024 | 0.0036 |
| 200 | 0.0043 | 0.0067 | 0.0038 | 0.0065 |
| 300 | 0.0056 | 0.0092 | 0.0054 | 0.0095 |
| 400 | 0.0070 | 0.0119 | 0.0070 | 0.0125 |
| 600 | 0.0098 | 0.0173 | 0.0102 | 0.0187 |
| 900 | 0.0142 | 0.0257 | 0.0152 | 0.0279 |

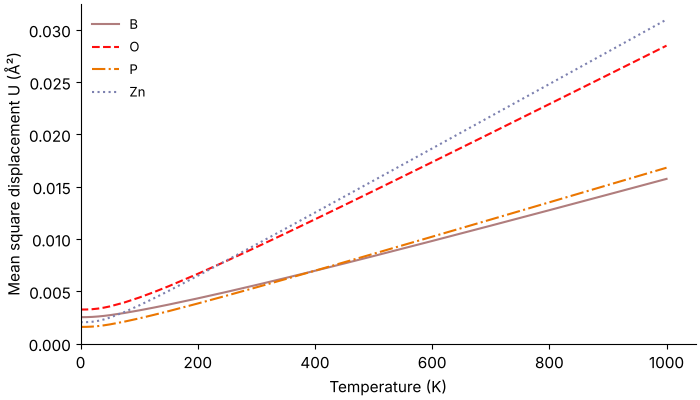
The harmonic mean square displacement along one direction in S3, averaged over directions and over each element's atoms. What remains at 0 K is zero-point motion.

#### The strongest X-ray line, worked through

For 1 0 −1, d = 4.3763 Å, so 2θ = 20.28° and sin θ/λ = 0.1143 per Å. Each element's sum is over its atoms in the calculated cell of 57, and holds their phases and thermal factors.

| Element | f (electrons) | Sum, real part | Imaginary part |
| --- | --- | --- | --- |
| B | 3.84 | −2.503 | 1.627 |
| O | 7.04 | −1.954 | 1.191 |
| P | 12.70 | −2.579 | 1.756 |
| Zn | 27.44 | 6.143 | −5.395 |

Adding f times each sum gives |F| = 158.0 electrons. The line's strength is |F|² times the number of equivalent reflections, 2, times the Lorentz and polarisation factor (1 + cos²2θ)/(sin²θ·cos θ) = 61.6. Neutrons have the same form without the factor 1 + cos²2θ.

#### Lines

From 2θ = 3.1° to 70°, 394 distinct reflections reach 1% of the strongest for X-rays or for neutrons. These are the 150 strongest. Reflections that overlap are listed apart.

| h k l | d (Å) | 2θ (°) | Equivalents | X-ray F (electrons) | X-ray strength (strongest = 100) | Neutron F (fm) | Neutron strength (strongest = 100) |
| --- | --- | --- | --- | --- | --- | --- | --- |
| 0 1 1 | 7.2462 | 12.20 | 2 | 25.7 | 7.5 | 22.5 | 24.4 |
| 0 1 −2 | 5.9004 | 15.00 | 2 | 65.6 | 32.0 | 25.5 | 20.8 |
| 0 2 −1 | 5.8801 | 15.05 | 2 | 59.7 | 26.3 | 19.6 | 12.3 |
| 1 0 −1 | 4.3763 | 20.28 | 2 | 158.0 | 100.0 | 6.8 | 0.8 |
| 1 −1 1 | 3.9784 | 22.33 | 2 | 56.3 | 10.4 | 49.8 | 36.5 |
| 1 −2 0 | 3.9222 | 22.65 | 2 | 75.2 | 18.0 | 53.0 | 40.3 |
| 0 0 3 | 3.8745 | 22.94 | 2 | 42.7 | 5.6 | 66.1 | 61.1 |
| 0 3 0 | 3.8573 | 23.04 | 2 | 49.2 | 7.4 | 70.6 | 69.3 |
| 1 1 0 | 3.7896 | 23.46 | 2 | 67.8 | 13.6 | 8.2 | 0.9 |
| −1 1 2 | 3.7041 | 24.01 | 2 | 48.2 | 6.5 | 3.8 | 0.2 |
| 0 2 2 | 3.6231 | 24.55 | 2 | 174.4 | 81.8 | 53.9 | 35.6 |
| 0 3 −3 | 3.2234 | 27.65 | 2 | 117.6 | 28.9 | 29.3 | 8.4 |
| 1 2 −2 | 3.2064 | 27.80 | 2 | 185.6 | 71.3 | 100.4 | 97.6 |
| 1 1 −3 | 3.1831 | 28.01 | 2 | 199.1 | 80.7 | 102.3 | 100.0 |
| 1 0 2 | 3.1711 | 28.12 | 2 | 218.0 | 95.9 | 77.1 | 56.4 |
| −1 3 1 | 3.0873 | 28.90 | 2 | 221.0 | 93.0 | 78.1 | 54.9 |
| 1 −3 2 | 2.9544 | 30.23 | 2 | 67.3 | 7.8 | 35.7 | 10.5 |
| 0 2 −4 | 2.9502 | 30.27 | 2 | 187.7 | 60.7 | 33.0 | 9.0 |
| 0 4 −2 | 2.9401 | 30.38 | 2 | 192.6 | 63.5 | 38.9 | 12.4 |
| 1 2 1 | 2.8268 | 31.63 | 2 | 222.9 | 78.0 | 66.2 | 33.3 |
| 1 −2 3 | 2.7566 | 32.45 | 2 | 186.7 | 51.7 | 90.6 | 59.5 |
| −1 2 3 | 2.7561 | 32.46 | 2 | 210.1 | 65.5 | 60.0 | 26.1 |
| 1 3 −1 | 2.7325 | 32.75 | 2 | 76.8 | 8.6 | 34.6 | 8.5 |
| 0 3 −4 | 2.7163 | 32.95 | 2 | 63.2 | 5.7 | 15.3 | 1.6 |
| 1 −4 1 | 2.7153 | 32.96 | 2 | 174.0 | 43.4 | 79.8 | 44.8 |
| 0 4 −3 | 2.7117 | 33.01 | 2 | 69.5 | 6.9 | 17.4 | 2.1 |
| 1 0 −4 | 2.6898 | 33.28 | 2 | 91.9 | 11.9 | 26.0 | 4.7 |
| 0 1 4 | 2.6482 | 33.82 | 2 | 77.0 | 8.0 | 49.1 | 16.1 |
| 0 4 1 | 2.6390 | 33.94 | 2 | 79.7 | 8.6 | 49.5 | 16.3 |
| 1 2 −4 | 2.5590 | 35.04 | 2 | 76.9 | 7.4 | 38.0 | 9.1 |
| 0 1 −5 | 2.4138 | 37.22 | 2 | 31.2 | 1.1 | 32.1 | 5.8 |
| 0 5 −1 | 2.4027 | 37.40 | 2 | 32.5 | 1.2 | 35.3 | 7.0 |
| 1 1 3 | 2.3987 | 37.46 | 2 | 109.9 | 13.1 | 57.9 | 18.7 |
| 0 2 4 | 2.3460 | 38.34 | 2 | 23.8 | 0.6 | 38.8 | 8.0 |
| 1 3 −4 | 2.3418 | 38.41 | 2 | 153.8 | 24.3 | 112.5 | 67.2 |
| −1 4 2 | 2.3381 | 38.47 | 2 | 137.8 | 19.4 | 73.9 | 28.9 |
| 1 −2 4 | 2.3351 | 38.52 | 2 | 2.7 | 0.0 | 37.8 | 7.6 |
| 1 −1 4 | 2.3143 | 38.88 | 2 | 92.2 | 8.5 | 66.3 | 22.8 |
| 1 −5 1 | 2.2962 | 39.20 | 2 | 25.1 | 0.6 | 45.1 | 10.4 |
| 1 1 −5 | 2.2817 | 39.46 | 2 | 30.7 | 0.9 | 34.1 | 5.9 |
| 1 −5 0 | 2.2658 | 39.75 | 2 | 67.0 | 4.3 | 58.9 | 17.3 |
| 1 −3 4 | 2.2644 | 39.78 | 2 | 52.8 | 2.6 | 49.5 | 12.2 |
| 1 −5 2 | 2.2398 | 40.23 | 2 | 56.6 | 3.0 | 48.7 | 11.6 |
| 1 4 −3 | 2.2351 | 40.32 | 2 | 139.1 | 17.8 | 32.7 | 5.2 |
| 2 −1 0 | 2.2246 | 40.52 | 2 | 36.8 | 1.2 | 86.7 | 36.2 |
| 1 2 −5 | 2.2215 | 40.58 | 2 | 151.9 | 21.0 | 52.5 | 13.3 |
| −2 2 1 | 2.2059 | 40.88 | 2 | 57.8 | 3.0 | 93.3 | 41.3 |
| 1 4 0 | 2.1891 | 41.21 | 2 | 143.0 | 18.0 | 91.5 | 39.2 |
| 2 0 −2 | 2.1881 | 41.22 | 2 | 158.0 | 21.9 | 21.0 | 2.1 |
| −1 1 5 | 2.1525 | 41.94 | 2 | 135.3 | 15.5 | 92.1 | 38.5 |
| 1 3 2 | 2.1381 | 42.23 | 2 | 80.8 | 5.4 | 54.8 | 13.5 |
| 0 4 −5 | 2.1271 | 42.46 | 2 | 86.3 | 6.1 | 54.2 | 13.0 |
| 1 −4 4 | 2.1244 | 42.52 | 2 | 98.3 | 7.9 | 65.0 | 18.7 |
| 0 5 −4 | 2.1242 | 42.52 | 2 | 95.1 | 7.4 | 59.6 | 15.8 |
| 1 −5 3 | 2.1138 | 42.74 | 2 | 115.5 | 10.8 | 66.7 | 19.5 |
| 2 1 −1 | 2.1098 | 42.83 | 2 | 129.3 | 13.5 | 62.6 | 17.1 |
| −1 3 4 | 2.0920 | 43.21 | 2 | 61.6 | 3.0 | 60.3 | 15.6 |
| −2 1 3 | 2.0799 | 43.47 | 2 | 119.7 | 11.2 | 68.3 | 19.8 |
| 2 0 1 | 2.0554 | 44.02 | 2 | 88.4 | 5.9 | 28.6 | 3.4 |
| 2 −3 1 | 2.0527 | 44.08 | 2 | 211.9 | 33.9 | 69.1 | 19.9 |
| −2 3 2 | 2.0119 | 45.02 | 2 | 110.1 | 8.7 | 34.2 | 4.7 |
| 2 −2 2 | 1.9892 | 45.57 | 2 | 132.5 | 12.3 | 44.3 | 7.7 |
| 1 5 −2 | 1.9762 | 45.88 | 2 | 84.0 | 4.9 | 84.7 | 27.8 |
| 0 2 5 | 1.9738 | 45.94 | 2 | 133.5 | 12.3 | 31.6 | 3.9 |
| 1 −3 5 | 1.9708 | 46.02 | 2 | 53.4 | 2.0 | 62.8 | 15.2 |
| 0 5 2 | 1.9685 | 46.07 | 2 | 118.9 | 9.7 | 33.0 | 4.2 |
| 0 3 −6 | 1.9668 | 46.11 | 2 | 111.8 | 8.5 | 33.6 | 4.3 |
| 2 −4 0 | 1.9611 | 46.26 | 2 | 134.1 | 12.2 | 45.0 | 7.7 |
| 0 6 −3 | 1.9600 | 46.28 | 2 | 103.0 | 7.2 | 11.7 | 0.5 |
| 1 1 −6 | 1.9574 | 46.35 | 2 | 75.0 | 3.8 | 74.1 | 20.9 |
| 1 5 −3 | 1.9468 | 46.62 | 2 | 62.1 | 2.6 | 46.9 | 8.3 |
| 1 −6 2 | 1.9458 | 46.64 | 2 | 54.2 | 1.9 | 51.3 | 9.9 |
| 0 0 6 | 1.9372 | 46.86 | 2 | 92.3 | 5.6 | 40.4 | 6.1 |
| 1 −6 0 | 1.9319 | 47.00 | 2 | 59.4 | 2.3 | 44.1 | 7.2 |
| 0 6 0 | 1.9287 | 47.08 | 2 | 99.9 | 6.5 | 47.0 | 8.2 |
| 2 1 −4 | 1.9136 | 47.48 | 2 | 120.1 | 9.2 | 46.9 | 8.0 |
| 2 2 0 | 1.8948 | 47.97 | 2 | 58.5 | 2.1 | 56.4 | 11.4 |
| 1 0 5 | 1.8901 | 48.10 | 2 | 118.4 | 8.7 | 70.8 | 17.9 |
| 0 4 −6 | 1.8708 | 48.63 | 2 | 52.9 | 1.7 | 48.0 | 8.1 |
| 1 2 4 | 1.8691 | 48.68 | 2 | 168.5 | 17.1 | 88.6 | 27.5 |
| −2 2 4 | 1.8520 | 49.15 | 2 | 72.2 | 3.1 | 55.6 | 10.7 |
| −1 6 1 | 1.8505 | 49.20 | 2 | 118.8 | 8.3 | 72.1 | 17.9 |
| −1 5 3 | 1.8288 | 49.82 | 2 | 148.6 | 12.6 | 81.2 | 22.2 |
| 2 −1 3 | 1.8071 | 50.46 | 2 | 113.5 | 7.2 | 43.8 | 6.3 |
| 0 3 5 | 1.7821 | 51.22 | 2 | 43.9 | 1.0 | 42.0 | 5.7 |
| −2 5 1 | 1.7656 | 51.73 | 2 | 90.4 | 4.3 | 42.7 | 5.8 |
| 1 5 −5 | 1.7572 | 52.00 | 2 | 100.5 | 5.2 | 43.6 | 6.0 |
| 1 4 −6 | 1.7544 | 52.09 | 2 | 104.3 | 5.6 | 51.6 | 8.3 |
| 1 −2 6 | 1.7371 | 52.65 | 2 | 116.2 | 6.8 | 30.6 | 2.9 |
| 0 7 −2 | 1.7224 | 53.13 | 2 | 97.9 | 4.7 | 48.6 | 7.2 |
| 1 −7 1 | 1.7087 | 53.59 | 2 | 122.4 | 7.3 | 44.0 | 5.8 |
| 1 2 −7 | 1.6979 | 53.96 | 2 | 47.6 | 1.1 | 46.6 | 6.4 |
| 1 6 −1 | 1.6902 | 54.23 | 2 | 96.2 | 4.4 | 44.7 | 5.9 |
| 1 0 −7 | 1.6726 | 54.84 | 2 | 90.7 | 3.8 | 47.7 | 6.6 |
| 2 −3 4 | 1.6648 | 55.12 | 2 | 49.9 | 1.1 | 64.7 | 12.0 |
| 1 6 −4 | 1.6646 | 55.13 | 2 | 102.7 | 4.8 | 48.7 | 6.8 |
| 1 3 −7 | 1.6575 | 55.39 | 2 | 113.4 | 5.8 | 55.1 | 8.6 |
| 1 −6 5 | 1.6453 | 55.83 | 2 | 141.2 | 8.8 | 74.3 | 15.5 |
| 2 −6 1 | 1.6388 | 56.07 | 2 | 61.5 | 1.7 | 63.5 | 11.2 |
| 2 3 −5 | 1.6376 | 56.12 | 2 | 118.1 | 6.1 | 82.1 | 18.8 |
| 2 4 −1 | 1.6261 | 56.55 | 2 | 153.8 | 10.1 | 54.9 | 8.3 |
| 0 6 −6 | 1.6117 | 57.10 | 2 | 94.9 | 3.8 | 47.1 | 6.0 |
| 0 4 5 | 1.6053 | 57.35 | 2 | 67.2 | 1.9 | 55.3 | 8.2 |
| 0 5 4 | 1.6041 | 57.40 | 2 | 98.0 | 4.0 | 60.4 | 9.8 |
| −2 3 5 | 1.6012 | 57.51 | 2 | 73.1 | 2.2 | 48.1 | 6.2 |
| −2 1 6 | 1.5942 | 57.79 | 2 | 161.5 | 10.6 | 47.4 | 6.0 |
| 2 0 4 | 1.5855 | 58.13 | 2 | 130.1 | 6.8 | 94.5 | 23.5 |
| 0 1 7 | 1.5824 | 58.26 | 2 | 122.1 | 6.0 | 87.1 | 19.9 |
| 0 7 1 | 1.5761 | 58.51 | 2 | 110.2 | 4.8 | 86.7 | 19.6 |
| −2 6 2 | 1.5436 | 59.87 | 2 | 138.4 | 7.2 | 103.9 | 27.2 |
| 2 2 3 | 1.5426 | 59.92 | 2 | 214.9 | 17.4 | 126.2 | 40.0 |
| 2 3 2 | 1.5395 | 60.05 | 2 | 71.7 | 1.9 | 52.1 | 6.8 |
| 2 3 −6 | 1.5338 | 60.29 | 2 | 88.1 | 2.9 | 57.7 | 8.3 |
| 1 7 −3 | 1.5144 | 61.15 | 2 | 59.8 | 1.3 | 50.8 | 6.3 |
| 0 2 −8 | 1.5131 | 61.21 | 2 | 77.3 | 2.1 | 48.7 | 5.8 |
| 2 1 4 | 1.5076 | 61.45 | 2 | 80.7 | 2.3 | 57.0 | 7.8 |
| 0 8 −2 | 1.5063 | 61.51 | 2 | 85.3 | 2.6 | 52.4 | 6.6 |
| 2 5 −3 | 1.5019 | 61.71 | 2 | 108.1 | 4.1 | 77.7 | 14.5 |
| 1 −1 7 | 1.5017 | 61.72 | 2 | 98.1 | 3.4 | 78.6 | 14.9 |
| −2 5 4 | 1.5001 | 61.80 | 2 | 206.1 | 14.9 | 115.0 | 31.7 |
| −2 4 5 | 1.4988 | 61.85 | 2 | 84.2 | 2.5 | 58.1 | 8.1 |
| 0 8 −1 | 1.4875 | 62.37 | 2 | 98.4 | 3.3 | 51.3 | 6.2 |
| 2 1 −7 | 1.4829 | 62.59 | 2 | 75.2 | 1.9 | 59.9 | 8.4 |
| 2 −6 4 | 1.4772 | 62.86 | 2 | 39.6 | 0.5 | 70.7 | 11.7 |
| 1 −8 0 | 1.4760 | 62.92 | 2 | 106.4 | 3.8 | 67.0 | 10.5 |
| 0 4 −8 | 1.4751 | 62.96 | 2 | 69.6 | 1.6 | 55.7 | 7.2 |
| 0 8 −4 | 1.4700 | 63.20 | 2 | 56.0 | 1.0 | 55.3 | 7.1 |
| 3 −3 0 | 1.4673 | 63.34 | 2 | 165.0 | 9.1 | 122.9 | 34.9 |
| −2 6 3 | 1.4664 | 63.38 | 2 | 85.2 | 2.4 | 63.4 | 9.3 |
| 3 0 −3 | 1.4588 | 63.75 | 2 | 90.4 | 2.7 | 87.4 | 17.5 |
| 2 −5 5 | 1.4536 | 64.00 | 2 | 162.8 | 8.6 | 96.5 | 21.2 |
| 0 5 5 | 1.4492 | 64.22 | 2 | 117.6 | 4.5 | 100.2 | 22.8 |
| 2 −7 3 | 1.4413 | 64.61 | 2 | 142.1 | 6.4 | 80.9 | 14.7 |
| 2 5 −5 | 1.4335 | 65.01 | 2 | 61.5 | 1.2 | 59.9 | 8.0 |
| 2 5 0 | 1.4294 | 65.22 | 2 | 90.4 | 2.6 | 95.7 | 20.3 |
| 2 3 −7 | 1.4255 | 65.42 | 2 | 53.9 | 0.9 | 60.5 | 8.1 |
| −2 2 7 | 1.3992 | 66.81 | 2 | 104.5 | 3.2 | 110.4 | 26.1 |
| 2 −6 5 | 1.3914 | 67.23 | 2 | 86.1 | 2.2 | 59.7 | 7.6 |
| 0 7 3 | 1.3865 | 67.50 | 2 | 49.1 | 0.7 | 54.6 | 6.3 |
| 2 −7 4 | 1.3859 | 67.53 | 2 | 88.7 | 2.3 | 64.4 | 8.8 |
| 3 −1 2 | 1.3734 | 68.23 | 2 | 162.9 | 7.5 | 96.7 | 19.5 |
| 3 −4 2 | 1.3659 | 68.66 | 2 | 6.0 | 0.0 | 52.5 | 5.7 |
| −1 5 6 | 1.3653 | 68.69 | 2 | 139.6 | 5.5 | 66.8 | 9.2 |
| 0 6 −8 | 1.3582 | 69.11 | 2 | 64.6 | 1.2 | 52.4 | 5.6 |
| 3 2 −4 | 1.3518 | 69.48 | 2 | 119.1 | 3.9 | 105.1 | 22.5 |
| 1 8 −2 | 1.3493 | 69.63 | 2 | 148.8 | 6.0 | 86.0 | 15.0 |
| −3 5 2 | 1.3469 | 69.77 | 2 | 134.7 | 4.9 | 88.7 | 15.9 |
| 3 1 −5 | 1.3460 | 69.82 | 2 | 147.1 | 5.9 | 110.8 | 24.8 |
| 0 3 −9 | 1.3435 | 69.97 | 2 | 32.0 | 0.3 | 69.4 | 9.7 |
| 0 2 −9 | 1.3432 | 69.99 | 2 | 58.1 | 0.9 | 66.0 | 8.8 |

### Limits

As a test, six supercells were drawn from the harmonic phonons' own distribution of displacements, with zero-point motion. This is the rms force that the harmonic constants miss in them, as a share of the whole, at the first of 100, 300 and 600 K where it passes 40%. The test's supercell is smaller than the phonons', and has harmonic constants of its own. A large share need not shift an element's mean frequency much.

| T (K) | All atoms of S3 | B | O | P | Zn |
| --- | --- | --- | --- | --- | --- |
| 600 | 28% | 27% | 29% | 24% | 44% |

Texture, absorption, anomalous scattering and diffuse scattering are left out. Each ordering is periodic, so lines that come only from its order would be weaker, broader or absent in a disordered sample. Neutrons are strongly absorbed by natural B, and that absorption is left out. For Zn in S3 44% of the rms force isn't harmonic at 600 K, so that element's motion is rough from there. No separate long-range electric term is added to the phonons, so the splitting of longitudinal from transverse optical modes is missing at Γ and rough near it.

## Local structure and the atoms' vibrations of polymorph S3

The phonons here are calculated in the learned interatomic potential that was used for the structure search.

Total scattering and X-ray absorption fine structure see distances between atoms, blurred by vibration. Neighbours tend to move together, so the blur is less than their separate motions would give. For two atoms joined by the unit vector d, the mean square relative displacement is σ² = d·U₁·d + d·U₂·d − 2⟨(d·u₁)(d·u₂)⟩, where U is an atom's own mean square displacement and the last term is summed over all the phonons with their phases.

Polymorph S3's values are those of ordering S2 (P1, 57 atoms) alone. It stands for 100% of the weight at 300 K, which is its own and that of any other orderings that weren't calculated and are assigned to it. It is periodic, so disorder among the sites isn't included.

### Polymorph S3

The phonons are the learned potential's, from a supercell of 2964 atoms and a mesh of 12×4×4 wave vectors. Distances are those of its static structure, with no thermal expansion.

#### Near contacts

Each row is a set of contacts that symmetry makes equal, in the first shell of its two elements. Two elements are listed if their shortest distance is within 1.25 times the larger of their nearest-neighbour distances. A shell ends at the widest gap in their distances that begins within 1.35 times the shortest. σ² is in Å². The last column is the share of the two atoms' separate motion at 300 K that their moving together removes.

| Pair | Length (Å) | In the primitive cell | σ² at 20 K | σ² at 100 K | σ² at 200 K | σ² at 300 K | σ² at 450 K | σ² at 600 K | Correlation |
| --- | --- | --- | --- | --- | --- | --- | --- | --- | --- |
| B–O | 1.431 | 1 | 0.0025 | 0.0025 | 0.0025 | 0.0026 | 0.0028 | 0.0031 | 79% |
| B–O | 1.445 | 1 | 0.0026 | 0.0026 | 0.0026 | 0.0027 | 0.0030 | 0.0033 | 77% |
| B–O | 1.446 | 1 | 0.0026 | 0.0026 | 0.0026 | 0.0027 | 0.0029 | 0.0032 | 75% |
| B–O | 1.446 | 1 | 0.0026 | 0.0026 | 0.0026 | 0.0027 | 0.0030 | 0.0033 | 77% |
| B–O | 1.448 | 1 | 0.0026 | 0.0026 | 0.0026 | 0.0027 | 0.0029 | 0.0033 | 74% |
| B–O | 1.448 | 1 | 0.0026 | 0.0026 | 0.0026 | 0.0027 | 0.0029 | 0.0033 | 75% |
| B–O | 1.468 | 1 | 0.0027 | 0.0028 | 0.0028 | 0.0029 | 0.0033 | 0.0037 | 67% |
| B–O | 1.473 | 1 | 0.0028 | 0.0028 | 0.0029 | 0.0030 | 0.0033 | 0.0038 | 66% |
| B–O | 1.474 | 1 | 0.0028 | 0.0028 | 0.0029 | 0.0030 | 0.0033 | 0.0038 | 67% |
| B–O | 1.492 | 1 | 0.0030 | 0.0030 | 0.0031 | 0.0032 | 0.0036 | 0.0041 | 71% |
| B–O | 1.498 | 1 | 0.0030 | 0.0031 | 0.0031 | 0.0033 | 0.0037 | 0.0043 | 70% |
| B–O | 1.506 | 1 | 0.0031 | 0.0031 | 0.0032 | 0.0034 | 0.0039 | 0.0045 | 69% |
| P–O | 1.485 | 1 | 0.0013 | 0.0013 | 0.0014 | 0.0014 | 0.0015 | 0.0016 | 87% |
| P–O | 1.488 | 1 | 0.0013 | 0.0014 | 0.0014 | 0.0014 | 0.0015 | 0.0017 | 86% |
| P–O | 1.496 | 1 | 0.0014 | 0.0014 | 0.0014 | 0.0015 | 0.0016 | 0.0018 | 87% |
| P–O | 1.498 | 1 | 0.0014 | 0.0014 | 0.0014 | 0.0014 | 0.0015 | 0.0016 | 89% |
| P–O | 1.500 | 1 | 0.0014 | 0.0014 | 0.0014 | 0.0014 | 0.0015 | 0.0016 | 88% |
| P–O | 1.500 | 1 | 0.0014 | 0.0014 | 0.0014 | 0.0014 | 0.0015 | 0.0016 | 88% |
| P–O | 1.505 | 1 | 0.0014 | 0.0014 | 0.0014 | 0.0014 | 0.0015 | 0.0017 | 89% |
| P–O | 1.507 | 1 | 0.0014 | 0.0014 | 0.0014 | 0.0015 | 0.0015 | 0.0017 | 89% |
| P–O | 1.509 | 1 | 0.0014 | 0.0014 | 0.0014 | 0.0015 | 0.0015 | 0.0017 | 88% |
| P–O | 1.510 | 1 | 0.0014 | 0.0014 | 0.0014 | 0.0015 | 0.0015 | 0.0017 | 90% |
| P–O | 1.511 | 1 | 0.0014 | 0.0014 | 0.0015 | 0.0015 | 0.0016 | 0.0017 | 89% |
| P–O | 1.513 | 1 | 0.0014 | 0.0015 | 0.0015 | 0.0015 | 0.0016 | 0.0018 | 89% |
| P–O | 1.513 | 1 | 0.0014 | 0.0015 | 0.0015 | 0.0015 | 0.0016 | 0.0017 | 88% |
| P–O | 1.515 | 1 | 0.0015 | 0.0015 | 0.0015 | 0.0015 | 0.0016 | 0.0018 | 89% |
| P–O | 1.520 | 1 | 0.0015 | 0.0015 | 0.0015 | 0.0015 | 0.0016 | 0.0018 | 87% |
| P–O | 1.528 | 1 | 0.0015 | 0.0015 | 0.0015 | 0.0015 | 0.0016 | 0.0018 | 85% |
| P–O | 1.528 | 1 | 0.0015 | 0.0015 | 0.0015 | 0.0015 | 0.0017 | 0.0018 | 84% |
| P–O | 1.534 | 1 | 0.0015 | 0.0015 | 0.0015 | 0.0016 | 0.0017 | 0.0019 | 84% |
| P–O | 1.536 | 1 | 0.0015 | 0.0015 | 0.0016 | 0.0016 | 0.0017 | 0.0019 | 85% |
| P–O | 1.537 | 1 | 0.0015 | 0.0015 | 0.0015 | 0.0016 | 0.0017 | 0.0018 | 85% |
| P–O | 1.538 | 1 | 0.0015 | 0.0015 | 0.0016 | 0.0016 | 0.0017 | 0.0019 | 82% |
| P–O | 1.538 | 1 | 0.0015 | 0.0015 | 0.0015 | 0.0016 | 0.0017 | 0.0019 | 84% |
| P–O | 1.538 | 1 | 0.0015 | 0.0015 | 0.0016 | 0.0016 | 0.0017 | 0.0019 | 82% |
| P–O | 1.540 | 1 | 0.0015 | 0.0015 | 0.0016 | 0.0016 | 0.0017 | 0.0019 | 81% |
| P–O | 1.544 | 1 | 0.0016 | 0.0016 | 0.0016 | 0.0016 | 0.0017 | 0.0019 | 84% |
| P–O | 1.546 | 1 | 0.0016 | 0.0016 | 0.0016 | 0.0016 | 0.0017 | 0.0019 | 85% |
| P–O | 1.553 | 1 | 0.0016 | 0.0016 | 0.0016 | 0.0017 | 0.0018 | 0.0020 | 83% |
| P–O | 1.554 | 1 | 0.0016 | 0.0016 | 0.0016 | 0.0017 | 0.0018 | 0.0020 | 83% |
| P–O | 1.556 | 1 | 0.0016 | 0.0016 | 0.0016 | 0.0017 | 0.0018 | 0.0021 | 83% |
| P–O | 1.557 | 1 | 0.0016 | 0.0016 | 0.0016 | 0.0017 | 0.0018 | 0.0020 | 85% |
| P–O | 1.564 | 1 | 0.0016 | 0.0016 | 0.0017 | 0.0017 | 0.0019 | 0.0021 | 85% |
| P–O | 1.569 | 1 | 0.0017 | 0.0017 | 0.0017 | 0.0017 | 0.0019 | 0.0022 | 85% |
| P–O | 1.569 | 1 | 0.0017 | 0.0017 | 0.0017 | 0.0017 | 0.0019 | 0.0022 | 86% |
| P–O | 1.604 | 1 | 0.0018 | 0.0018 | 0.0019 | 0.0020 | 0.0022 | 0.0025 | 81% |
| P–O | 1.614 | 1 | 0.0019 | 0.0019 | 0.0019 | 0.0020 | 0.0023 | 0.0026 | 81% |
| P–O | 1.616 | 1 | 0.0019 | 0.0019 | 0.0019 | 0.0021 | 0.0023 | 0.0027 | 81% |
| Zn–O | 1.896 | 1 | 0.0023 | 0.0023 | 0.0027 | 0.0033 | 0.0042 | 0.0053 | 79% |
| Zn–O | 1.901 | 1 | 0.0023 | 0.0024 | 0.0027 | 0.0032 | 0.0041 | 0.0051 | 77% |
| Zn–O | 1.910 | 1 | 0.0022 | 0.0023 | 0.0027 | 0.0033 | 0.0044 | 0.0055 | 75% |
| Zn–O | 1.923 | 1 | 0.0026 | 0.0026 | 0.0030 | 0.0035 | 0.0045 | 0.0057 | 79% |
| Zn–O | 1.923 | 1 | 0.0026 | 0.0026 | 0.0030 | 0.0035 | 0.0046 | 0.0057 | 78% |
| Zn–O | 1.926 | 1 | 0.0023 | 0.0025 | 0.0030 | 0.0037 | 0.0049 | 0.0062 | 74% |
| Zn–O | 1.926 | 1 | 0.0026 | 0.0027 | 0.0030 | 0.0036 | 0.0046 | 0.0058 | 80% |
| Zn–O | 1.929 | 1 | 0.0026 | 0.0027 | 0.0031 | 0.0037 | 0.0048 | 0.0061 | 76% |
| Zn–O | 1.942 | 1 | 0.0025 | 0.0026 | 0.0031 | 0.0039 | 0.0051 | 0.0065 | 74% |
| Zn–O | 1.945 | 1 | 0.0025 | 0.0026 | 0.0031 | 0.0037 | 0.0049 | 0.0061 | 75% |
| Zn–O | 1.946 | 1 | 0.0027 | 0.0028 | 0.0032 | 0.0039 | 0.0051 | 0.0064 | 76% |
| Zn–O | 1.947 | 1 | 0.0026 | 0.0027 | 0.0032 | 0.0039 | 0.0052 | 0.0066 | 75% |
| Zn–O | 1.947 | 1 | 0.0028 | 0.0029 | 0.0034 | 0.0042 | 0.0055 | 0.0070 | 73% |
| Zn–O | 1.951 | 1 | 0.0027 | 0.0028 | 0.0033 | 0.0040 | 0.0053 | 0.0067 | 77% |
| Zn–O | 1.952 | 1 | 0.0026 | 0.0027 | 0.0032 | 0.0039 | 0.0051 | 0.0065 | 75% |
| Zn–O | 1.956 | 1 | 0.0028 | 0.0029 | 0.0034 | 0.0041 | 0.0054 | 0.0068 | 74% |
| Zn–O | 1.957 | 1 | 0.0026 | 0.0027 | 0.0033 | 0.0041 | 0.0054 | 0.0068 | 73% |
| Zn–O | 1.971 | 1 | 0.0029 | 0.0030 | 0.0036 | 0.0044 | 0.0059 | 0.0075 | 72% |
| Zn–O | 1.975 | 1 | 0.0028 | 0.0029 | 0.0034 | 0.0041 | 0.0054 | 0.0068 | 74% |
| Zn–O | 1.999 | 1 | 0.0030 | 0.0031 | 0.0037 | 0.0046 | 0.0062 | 0.0079 | 72% |
| Zn–O | 2.000 | 1 | 0.0030 | 0.0032 | 0.0038 | 0.0048 | 0.0064 | 0.0081 | 72% |
| Zn–O | 2.003 | 1 | 0.0029 | 0.0031 | 0.0038 | 0.0048 | 0.0064 | 0.0082 | 70% |
| Zn–O | 2.003 | 1 | 0.0030 | 0.0032 | 0.0038 | 0.0047 | 0.0064 | 0.0081 | 73% |
| Zn–O | 2.014 | 1 | 0.0031 | 0.0034 | 0.0044 | 0.0056 | 0.0077 | 0.0099 | 74% |
| Zn–O | 2.017 | 1 | 0.0031 | 0.0033 | 0.0040 | 0.0051 | 0.0069 | 0.0088 | 70% |
| Zn–O | 2.036 | 1 | 0.0032 | 0.0035 | 0.0043 | 0.0054 | 0.0074 | 0.0094 | 64% |
| Zn–O | 2.036 | 1 | 0.0033 | 0.0036 | 0.0044 | 0.0056 | 0.0076 | 0.0098 | 67% |
| Zn–O | 2.039 | 1 | 0.0034 | 0.0037 | 0.0047 | 0.0060 | 0.0083 | 0.0106 | 70% |
| Zn–O | 2.065 | 1 | 0.0035 | 0.0039 | 0.0050 | 0.0064 | 0.0088 | 0.0114 | 60% |
| Zn–O | 2.070 | 1 | 0.0036 | 0.0040 | 0.0051 | 0.0066 | 0.0092 | 0.0118 | 60% |
| Zn–O | 2.092 | 1 | 0.0038 | 0.0044 | 0.0060 | 0.0079 | 0.0111 | 0.0145 | 60% |
| Zn–O | 2.119 | 1 | 0.0040 | 0.0047 | 0.0068 | 0.0091 | 0.0130 | 0.0169 | 54% |
| Zn–O | 2.137 | 1 | 0.0046 | 0.0062 | 0.0096 | 0.0133 | 0.0192 | 0.0252 | 52% |
| Zn–O | 2.139 | 1 | 0.0039 | 0.0046 | 0.0066 | 0.0088 | 0.0125 | 0.0163 | 39% |
| Zn–O | 2.143 | 1 | 0.0040 | 0.0049 | 0.0071 | 0.0096 | 0.0136 | 0.0178 | 41% |
| Zn–O | 2.146 | 1 | 0.0039 | 0.0048 | 0.0068 | 0.0092 | 0.0131 | 0.0171 | 39% |
| Zn–O | 2.285 | 1 | 0.0051 | 0.0073 | 0.0117 | 0.0166 | 0.0242 | 0.0319 | 16% |

Where a shell is narrow, a measurement sees its thermal σ² and the static variance of its lengths added together. By kind, and split at any gap of over 0.2 Å, these are:

| Pair | Contacts in the primitive cell | Mean length (Å) | Static variance (Å²) | Thermal σ² at 20 K (Å²) | At 300 K | Range of lengths (Å) | Range of σ² at 300 K |
| --- | --- | --- | --- | --- | --- | --- | --- |
| B–O | 12 | 1.465 | 0.0005 | 0.0027 | 0.0029 | 1.431 to 1.506 | 0.0026 to 0.0034 |
| P–O | 36 | 1.534 | 0.0011 | 0.0015 | 0.0016 | 1.485 to 1.616 | 0.0014 to 0.0021 |
| Zn–O | 37 | 2.004 | 0.0075 | 0.0031 | 0.0056 | 1.896 to 2.285 | 0.0032 to 0.0166 |

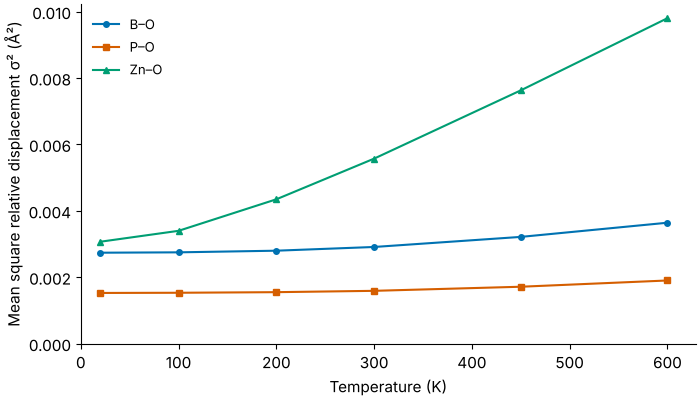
The mean σ² of each kind of near contact in S3. A stiff bond has a small value that rises slowly.

#### Pair distribution

Every pair within 13.5 Å adds a Gaussian of variance σ² at its distance. With ρᵢⱼ(r) the pairs of two elements per Å and per atom, each counted from both of its atoms, ρ the atoms per Å³ and w an element's weight, G(r) = Σ wᵢ·wⱼ·ρᵢⱼ(r)/(⟨w⟩²·r) − 4πr·ρ. Here ρ = 1/11.032. For X-rays w is taken as the atomic number, and for neutrons it is the natural element's scattering length in pymatgen's table. At 300 K, in 1/Å²:

| r (Å) | X-rays | neutrons |
| --- | --- | --- |
| 1.20 | −1.37 | −1.37 |
| 1.30 | −1.47 | −1.45 |
| 1.40 | −1.20 | −0.36 |
| 1.50 | 3.19 | 5.17 |
| 1.60 | 0.06 | 0.52 |
| 1.70 | −1.87 | −1.85 |
| 1.80 | −1.67 | −1.80 |
| 1.90 | 1.19 | 0.06 |
| 2.00 | 1.50 | 0.23 |
| 2.10 | −0.72 | −1.28 |
| 2.20 | −1.82 | −2.03 |
| 2.30 | −2.03 | −1.63 |
| 2.40 | −1.23 | 0.70 |
| 2.50 | −0.62 | 2.33 |
| 2.60 | −1.57 | −0.17 |
| 2.70 | −1.73 | −1.00 |
| 2.80 | −1.56 | −1.23 |
| 2.90 | −0.45 | −0.69 |
| 3.00 | 1.21 | 0.44 |
| 3.10 | 1.48 | 0.92 |
| 3.20 | 1.92 | 1.13 |
| 3.30 | 2.13 | 1.39 |
| 3.40 | 1.05 | 0.89 |
| 3.50 | 0.21 | 0.04 |
| 3.60 | −0.35 | −0.75 |
| 3.70 | −0.34 | −0.93 |
| 3.80 | 0.04 | −0.46 |
| 3.90 | 0.02 | −0.56 |
| 4.00 | −0.32 | −1.12 |
| 4.10 | −0.31 | −1.06 |
| 4.20 | −0.08 | −0.51 |
| 4.30 | 1.06 | 0.99 |
| 4.40 | 2.33 | 2.40 |
| 4.50 | 2.45 | 2.38 |
| 4.60 | 1.26 | 1.08 |
| 4.70 | −0.18 | −0.01 |
| 4.80 | −0.91 | −0.34 |
| 4.90 | −1.11 | −0.49 |
| 5.00 | −1.08 | −0.34 |
| 5.10 | −0.93 | 0.03 |
| 5.20 | −1.00 | 0.01 |
| 5.30 | −1.20 | −0.17 |
| 5.40 | −1.01 | −0.06 |
| 5.50 | −0.59 | 0.08 |
| 5.60 | −0.26 | 0.03 |
| 5.70 | −0.34 | −0.37 |
| 5.80 | −0.93 | −0.98 |
| 5.90 | −1.29 | −1.16 |
| 6.00 | −0.80 | −0.87 |
| 6.10 | 0.18 | −0.54 |
| 6.20 | 0.95 | −0.37 |
| 6.30 | 0.59 | −0.44 |
| 6.40 | 0.13 | −0.19 |
| 6.50 | 0.72 | 0.50 |
| 6.60 | 1.52 | 0.99 |
| 6.70 | 1.79 | 1.09 |
| 6.80 | 1.80 | 0.98 |
| 6.90 | 1.72 | 0.73 |
| 7.00 | 1.16 | 0.24 |
| 7.10 | 0.30 | −0.22 |
| 7.20 | −0.43 | −0.46 |
| 7.30 | −0.99 | −0.61 |
| 7.40 | −1.29 | −0.61 |
| 7.50 | −1.04 | −0.24 |
| 7.60 | −0.65 | 0.18 |
| 7.70 | −0.49 | 0.39 |
| 7.80 | −0.32 | 0.38 |
| 7.90 | −0.01 | 0.40 |
| 8.00 | 0.04 | 0.32 |

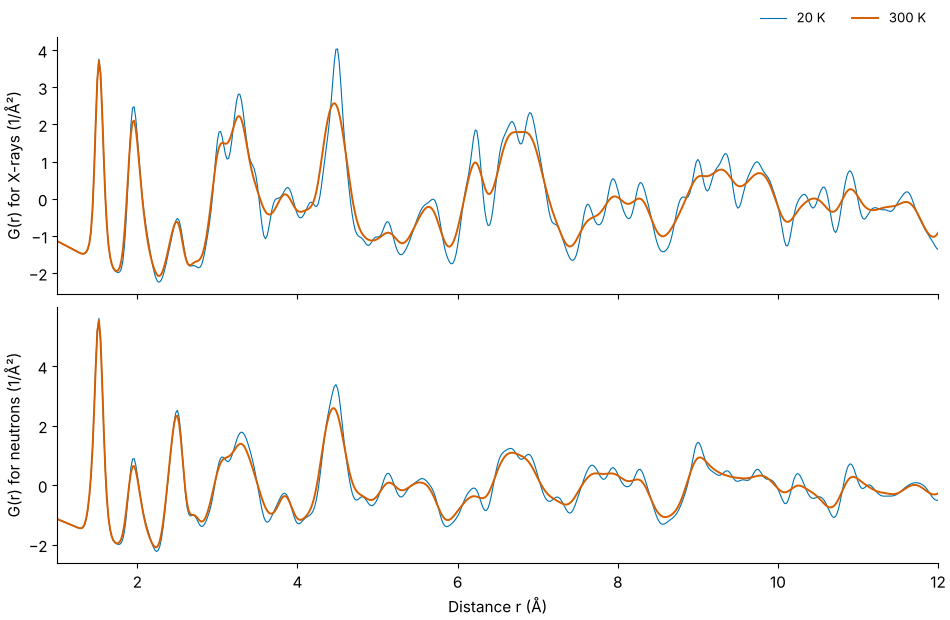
The reduced pair distribution function of S3 at 20 and 300 K, weighted for X-rays and for neutrons. The peaks' widths come from harmonic vibration alone, with no instrument's blur.

#### Kinetic energies and isotopes

An atom's kinetic energy K is half of its share of every mode's energy, and its mean force constant is its mass times its mean square angular frequency. K exceeds the classical 3kT/2 by an amount that, when hot, goes as the force constant over the mass, so among one element's sites the stiffest draws the heavy isotopes most. Modes too soft to count elsewhere are given their classical energy here. For a nominal isotope one unit heavier than the element's mean mass m, whether or not it has one, ln β = (K/kT − 3/2)/(m + 1), to first order in the mass. For the first site below at 300 K that is (85.180/25.852 − 1.5)/(10.81 + 1) = 151.98×10⁻³. Between two phases at equilibrium the difference of their 1000 ln β is the vibrational part of the fractionation, per thousand. In the heaviest elements the nucleus's size matters more.

| Element | Atoms | Nearest neighbour (Å) | K at 20 K (meV) | K at 300 K | K at 600 K | Force constant (N/m) | 1000 ln β at 300 K | At 600 K |
| --- | --- | --- | --- | --- | --- | --- | --- | --- |
| B | 1 | 1.445 | 80.665 | 85.180 | 105.815 | 530 | 151.98 | 46.28 |
| B | 1 | 1.446 | 80.418 | 84.934 | 105.629 | 526 | 151.18 | 45.97 |
| B | 1 | 1.431 | 80.523 | 85.070 | 105.761 | 529 | 151.62 | 46.19 |
| O | 1 | 1.500 | 48.431 | 62.178 | 91.726 | 394 | 53.25 | 16.12 |
| O | 1 | 1.515 | 49.482 | 62.210 | 91.486 | 383 | 53.32 | 15.85 |
| O | 1 | 1.534 | 51.424 | 62.972 | 91.814 | 390 | 55.05 | 16.22 |
| O | 1 | 1.468 | 55.703 | 65.947 | 93.620 | 440 | 61.82 | 18.28 |
| O | 1 | 1.446 | 55.137 | 65.916 | 93.629 | 440 | 61.75 | 18.29 |
| O | 1 | 1.445 | 55.191 | 66.137 | 93.823 | 447 | 62.26 | 18.51 |
| O | 1 | 1.557 | 50.763 | 61.807 | 90.844 | 359 | 52.40 | 15.12 |
| O | 1 | 1.500 | 48.342 | 62.140 | 91.702 | 394 | 53.16 | 16.09 |
| O | 1 | 1.544 | 52.167 | 63.037 | 91.696 | 384 | 55.20 | 16.09 |
| O | 1 | 1.511 | 49.332 | 62.019 | 91.357 | 379 | 52.89 | 15.70 |
| O | 1 | 1.448 | 56.241 | 66.794 | 94.341 | 463 | 63.75 | 19.10 |
| O | 1 | 1.538 | 51.983 | 63.235 | 91.930 | 392 | 55.65 | 16.35 |
| O | 1 | 1.507 | 50.344 | 62.781 | 91.870 | 395 | 54.62 | 16.29 |
| O | 1 | 1.513 | 49.779 | 62.405 | 91.600 | 386 | 53.76 | 15.98 |
| O | 1 | 1.496 | 48.696 | 62.932 | 92.375 | 416 | 54.96 | 16.86 |
| O | 1 | 1.473 | 55.581 | 65.831 | 93.546 | 438 | 61.56 | 18.19 |
| O | 1 | 1.431 | 55.328 | 66.295 | 93.944 | 450 | 62.62 | 18.65 |
| O | 1 | 1.492 | 54.006 | 64.121 | 92.197 | 395 | 57.67 | 16.66 |
| O | 1 | 1.537 | 51.755 | 62.959 | 91.731 | 386 | 55.02 | 16.13 |
| O | 1 | 1.510 | 48.134 | 61.915 | 91.482 | 386 | 52.65 | 15.84 |
| O | 1 | 1.528 | 50.895 | 62.442 | 91.472 | 380 | 53.85 | 15.83 |
| O | 1 | 1.520 | 49.692 | 62.097 | 91.354 | 378 | 53.06 | 15.70 |
| O | 1 | 1.446 | 56.542 | 66.944 | 94.415 | 465 | 64.09 | 19.18 |
| O | 1 | 1.488 | 49.034 | 63.135 | 92.564 | 422 | 55.43 | 17.08 |
| O | 1 | 1.498 | 50.442 | 63.059 | 92.138 | 404 | 55.25 | 16.59 |
| O | 1 | 1.509 | 50.113 | 62.636 | 91.762 | 391 | 54.29 | 16.16 |
| O | 1 | 1.485 | 48.962 | 63.212 | 92.673 | 426 | 55.60 | 17.20 |
| O | 1 | 1.474 | 55.422 | 65.661 | 93.403 | 433 | 61.17 | 18.03 |
| O | 1 | 1.498 | 53.696 | 63.860 | 92.023 | 390 | 57.07 | 16.46 |
| O | 1 | 1.506 | 53.934 | 64.125 | 92.215 | 396 | 57.68 | 16.68 |
| O | 1 | 1.536 | 49.536 | 61.345 | 90.737 | 359 | 51.35 | 15.00 |
| O | 1 | 1.505 | 50.312 | 62.800 | 91.897 | 396 | 54.66 | 16.32 |
| O | 1 | 1.546 | 49.803 | 61.254 | 90.595 | 353 | 51.15 | 14.83 |
| O | 1 | 1.513 | 49.392 | 62.012 | 91.326 | 378 | 52.87 | 15.67 |
| O | 1 | 1.448 | 55.930 | 66.620 | 94.233 | 460 | 63.36 | 18.97 |
| O | 1 | 1.528 | 51.607 | 63.105 | 91.956 | 395 | 55.36 | 16.38 |
| P | 1 | 1.485 | 62.630 | 72.215 | 97.958 | 1101 | 40.45 | 12.34 |
| P | 1 | 1.500 | 61.546 | 71.612 | 97.524 | 1075 | 39.72 | 12.08 |
| P | 1 | 1.500 | 62.106 | 71.963 | 97.753 | 1088 | 40.15 | 12.22 |
| P | 1 | 1.488 | 62.624 | 72.230 | 97.969 | 1102 | 40.47 | 12.35 |
| P | 1 | 1.510 | 61.919 | 71.885 | 97.701 | 1085 | 40.05 | 12.19 |
| P | 1 | 1.507 | 60.955 | 71.190 | 97.284 | 1063 | 39.21 | 11.93 |
| P | 1 | 1.496 | 62.614 | 72.196 | 97.924 | 1098 | 40.43 | 12.32 |
| P | 1 | 1.505 | 60.790 | 71.105 | 97.242 | 1061 | 39.11 | 11.91 |
| P | 1 | 1.498 | 60.972 | 71.226 | 97.313 | 1064 | 39.26 | 11.95 |
| Zn | 1 | 1.929 | 17.367 | 42.172 | 79.323 | 186 | 1.98 | 0.51 |
| Zn | 1 | 1.946 | 16.726 | 41.896 | 79.175 | 170 | 1.82 | 0.47 |
| Zn | 1 | 1.926 | 15.836 | 41.705 | 79.083 | 161 | 1.71 | 0.44 |
| Zn | 1 | 1.926 | 16.427 | 41.878 | 79.170 | 170 | 1.81 | 0.47 |
| Zn | 1 | 1.896 | 17.245 | 42.212 | 79.347 | 189 | 2.00 | 0.52 |
| Zn | 1 | 1.923 | 15.733 | 41.652 | 79.055 | 158 | 1.67 | 0.44 |
| Zn | 1 | 1.923 | 15.965 | 41.722 | 79.087 | 161 | 1.72 | 0.45 |
| Zn | 1 | 1.910 | 15.761 | 41.751 | 79.105 | 163 | 1.73 | 0.45 |
| Zn | 1 | 1.901 | 15.764 | 41.707 | 79.086 | 161 | 1.71 | 0.45 |

### Limits

As a test, six supercells were drawn from the harmonic phonons' own distribution of displacements, with zero-point motion. This is the rms force that the harmonic constants miss in them, as a share of the whole, at the first of 100, 300 and 600 K where it passes 40%. The test's supercell is smaller than the phonons', and has harmonic constants of its own. A large share need not shift an element's mean frequency much.

| T (K) | All atoms of S3 | B | O | P | Zn |
| --- | --- | --- | --- | --- | --- |
| 600 | 28% | 27% | 29% | 24% | 44% |

The motion is harmonic, so the peaks are symmetric. These values have no error bar of their own. For Zn in S3 44% of the rms force isn't harmonic at 600 K, so that element's motion is rough from there. No separate long-range electric term is added to the phonons, so the splitting of longitudinal from transverse optical modes is missing at Γ and rough near it. Neutrons are strongly absorbed by natural B, and that absorption is left out.

## Optical properties of Zn3BP3O12 in polymorph S3

Values are for ordering S2 (P1) alone. It stands for 100% of this polymorph's weight at 300 K, which includes any orderings that have no DFT of their own.

#### Set-up

The cell has 57 atoms, and these vectors in Å, which fix the axes x, y and z and all fractional coordinates: a₁ = (4.4928, -0.0049, 0.0034); a₂ = (-2.1451, 11.9974, 0.0448); a₃ = (-1.9183, -3.3638, 11.5808). The ground state is that of r²SCAN+rVV10 in VASP, at 600 eV on a 4×2×2 mesh, with 378 valence electrons.

```
       N       E                     dE             d eps       ncg     rms          rms(c)
DAV:   1    -0.513845763222E+03   -0.51385E+03   -0.13485E+01 10240   0.348E+01    0.434E+00
DAV:   2    -0.513525335652E+03    0.32043E+00   -0.21807E+00  8928   0.333E+01    0.251E+00
DAV:   3    -0.513540782274E+03   -0.15447E-01   -0.38525E-01 11368   0.527E+00    0.179E+00
DAV:   4    -0.513542044518E+03   -0.12622E-02   -0.30617E-02 11344   0.188E+00    0.504E-01
DAV:   5    -0.513542278373E+03   -0.23385E-03   -0.77111E-03  8488   0.122E+00    0.915E-02
DAV:   6    -0.513542318207E+03   -0.39834E-04   -0.16116E-03  8488   0.883E-01    0.576E-02
DAV:   7    -0.513542315639E+03    0.25676E-05   -0.38637E-04  9016   0.360E-01    0.201E-02
DAV:   8    -0.513542343898E+03   -0.28259E-04   -0.23699E-04  7592   0.244E-01    0.132E-02
DAV:   9    -0.513542323245E+03    0.20653E-04   -0.41095E-05  5176   0.158E-01    0.490E-03
DAV:  10    -0.513542311565E+03    0.11680E-04   -0.89412E-06  4416   0.587E-02
   1 F= -.51354231E+03 E0= -.51354231E+03  d E =-.193917E-14
```

Its density was then held while many empty bands were found on other meshes. ε₂ is the sum of the squared dipoles of all the vertical transitions at each energy, integrated by tetrahedra, and ε₁ follows from it by the Kramers–Kronig relation. This treats electrons and holes as independent, so it has no excitons, no local fields and no transitions that need a phonon. These are the optical run's main settings.

```
ENCUT = 600
NBANDS = 371
ISMEAR = -5
SIGMA = 0.03
METAGGA = R2SCAN
LUSE_VDW = True
BPARAM = 11.95
CPARAM = 0.0093
ICHARG = 11
LOPTICS = True
OMEGAMAX = 120
NEDOS = 12001
CSHIFT = 1e-06
```

#### Convergence

On the 3×2×2 mesh VASP's real part begins with the static tensor:

```
  frequency dependent      REAL DIELECTRIC FUNCTION (independent particle, no local field effects) density-density
     E(ev)        X           Y           Z          XY          YZ          ZX
    0.000000    2.763490    2.821769    2.824978   -0.022390    0.003623    0.011729
```

On the 6×2×2 mesh VASP's real part begins with the static tensor:

```
  frequency dependent      REAL DIELECTRIC FUNCTION (independent particle, no local field effects) density-density
     E(ev)        X           Y           Z          XY          YZ          ZX
    0.000000    2.760350    2.820203    2.821919   -0.022367    0.003135    0.011896
```

| Mesh | Distinct points | Bands | Complete to (eV) | Least direct gap (eV) | ε₁(0) along x | Along y | Along z | Mean |
| --- | --- | --- | --- | --- | --- | --- | --- | --- |
| 3×2×2 | 8 | 384 | 25.71 | 4.652 | 2.764 | 2.822 | 2.825 | 2.803 |
| 6×2×2 | 16 | 384 | 25.58 | 4.652 | 2.760 | 2.820 | 2.822 | 2.801 |

A run is complete up to its top band's lowest level, measured from the valence top. VASP rounds the number of bands up to suit its processors, so two meshes can have unlike numbers. The finer mesh is the one used from here on. As a check, the static limit was also summed directly from the dipoles at the mesh's points, as ε = 1 + (8π e²/V) Σ w r²/ΔE, where r² is the squared dipole as a mean over x, y and z, with e² = 14.400 eV Å, V = 624.89 Å³ and w each point's weight with its spins. That gives 2.802, against 2.801 from VASP. Up to 23 eV, where both runs are complete, this sum is 2.705 on the coarser mesh and 2.704 on the finer. The table shows how this sum and the oscillator strengths build up with the transitions' energy.

| Up to (eV) | ε₁(0) so far | Electrons' worth of strength |
| --- | --- | --- |
| 5 | 1.000 | 0.00 |
| 6 | 1.016 | 0.23 |
| 7 | 1.090 | 1.70 |
| 8 | 1.197 | 4.40 |
| 9 | 1.289 | 7.43 |
| 10 | 1.419 | 12.80 |
| 11 | 1.603 | 22.04 |
| 12 | 1.795 | 33.52 |
| 14 | 2.096 | 56.34 |
| 16 | 2.306 | 77.77 |
| 18 | 2.483 | 100.89 |
| 20 | 2.609 | 121.18 |
| 22 | 2.679 | 135.19 |
| 24 | 2.727 | 146.57 |
| 26 | 2.761 | 156.25 |
| 28 | 2.781 | 162.66 |
| 30 | 2.791 | 166.52 |
| all | 2.802 | 172.26 |

A complete set of bands would give about the cell's 378 electrons, so 206 are missing, all in transitions above 25.58 eV. One electron's strength at the energy ΔE adds (4π e² ħ²/mV)/ΔE² = 2.21 eV²/ΔE² to the static permittivity. So the permittivity here is too low, by at most 206 × 2.21/25.58² = 0.69, and by less as far as those transitions lie higher.

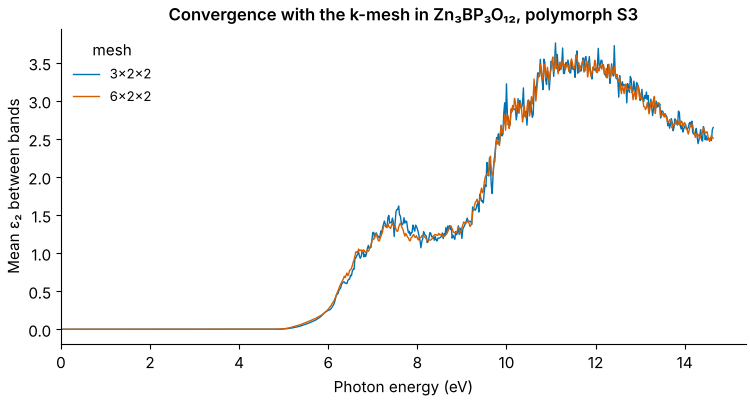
The mean ε₂ of transitions between bands on each k-mesh, as calculated, with no shift and no further smoothing.

#### The gap

The band edges were sought on the finer mesh and in a further run at the held density, at Γ and at the band edges' own points. These are VASP's levels in eV round the gap, where the edges and the least direct gap lie.

```
 k-point    16 :       0.5000    0.5000    0.5000
  band No.  band energies     occupation
    188       2.7863      2.00000
    189       2.8502      2.00000
    190       9.1079      0.00000
    191       9.1579      0.00000
 k-point     1 :       0.0000    0.0000    0.0000
  band No.  band energies     occupation
    188       2.5949      2.00000
    189       2.6152      2.00000
    190       7.2673      0.00000
    191       8.8434      0.00000
```

So r²SCAN+rVV10 has the valence top at (0.5, 0.5, 0.5) and the conduction bottom at Γ, and its gap is 7.2673 − 2.8502 = 4.417 eV. The least direct gap is 4.652 eV, at Γ.

A semilocal functional tends to make gaps too narrow, so the levels were calculated again in the hybrid HSE06. A gap needs fewer k-points than a spectrum does. It was run at 500 eV on a 3×1×1 mesh, with the band edges' own points added at no weight where the mesh lacks them. r²SCAN was run first with the same settings and no rVV10, to give the starting orbitals and a gap to compare with.

```
 k-point     3 :       0.4000    0.5000    0.5000
  band No.  band energies     occupation
    188       2.7755      2.00000
    189       2.8409      2.00000
    190       9.0326      0.00000
    191       9.1374      0.00000
 k-point     1 :       0.0000    0.0000    0.0000
  band No.  band energies     occupation
    188       2.6089      2.00000
    189       2.6293      2.00000
    190       7.3369      0.00000
    191       8.8972      0.00000
```

Its gap is 7.3369 − 2.8409 = 4.496 eV, and its least direct gap among these few points 4.708 eV. The hybrid then took these settings and cycles.

```
ENCUT = 500
NBANDS = 208
GGA = PE
LHFCALC = True
HFSCREEN = 0.20787
PRECFOCK = Fast
```

```
       N       E                     dE             d eps       ncg     rms          rms(c)
DAV:   1    -0.468129916623E+03   -0.46813E+03   -0.32499E+00  2256   0.642E+01    0.139E+00
DAV:   2    -0.468297491082E+03   -0.16757E+00   -0.15906E+00  1968   0.590E+00    0.178E+00
DAV:   3    -0.468287930287E+03    0.95608E-02   -0.76660E-02  2368   0.385E+00    0.154E+00
DAV:   4    -0.468283827164E+03    0.41031E-02   -0.32314E-02  2336   0.218E+00    0.115E+00
DAV:   5    -0.468283134051E+03    0.69311E-03   -0.28739E-03  1008   0.666E-01    0.861E-01
DAV:   6    -0.468282828420E+03    0.30563E-03   -0.33310E-03   976   0.285E-01    0.644E-01
DAV:   7    -0.468282666602E+03    0.16182E-03   -0.11162E-03   768   0.234E-01
   1 F= -.46828267E+03 E0= -.46828267E+03  d E =-.325120E-30
```

These are its levels at every point that was run.

```
 k-point     1 :       0.0000    0.0000    0.0000
  band No.  band energies     occupation
    188       1.7008      2.00000
    189       1.7084      2.00000
    190       7.7731      0.00000
    191       9.3750      0.00000
 k-point     2 :       0.3333    0.0000    0.0000
  band No.  band energies     occupation
    188       1.8324      2.00000
    189       1.8898      2.00000
    190       9.1076      0.00000
    191       9.5941      0.00000
 k-point     3 :       0.4000    0.5000    0.5000
  band No.  band energies     occupation
    188       1.8711      2.00000
    189       1.9318      2.00000
    190       9.5293      0.00000
    191       9.6346      0.00000
```

The valence top lies at (0.4, 0.5, 0.5) and the conduction bottom at Γ, so the gap is 7.7731 − 1.9318 = 5.841 eV. Among these points the least direct gap is 6.065 eV, at Γ. At the same settings the hybrid thus changes the gap by +1.345 eV. Those settings, with no rVV10, a lower cutoff and fewer points, take the gap from r²SCAN+rVV10's 4.417 to 4.496 eV, which no error bar here covers. Against the gap of the spectrum's own bands, HSE06's lies 5.8413 − 4.4171 = 1.4242 eV higher. Moving all their empty levels up by that puts their least direct gap at 4.652 + 1.424 = 6.08 eV.

For an error bar both were run again on a 2×1×1 mesh. First r²SCAN, then HSE06:

```
 k-point     2 :       0.5000    0.0000    0.0000
  band No.  band energies     occupation
    188       2.8105      2.00000
    189       2.8571      2.00000
    190       9.1455      0.00000
    191       9.2185      0.00000
 k-point     1 :       0.0000    0.0000    0.0000
  band No.  band energies     occupation
    188       2.6106      2.00000
    189       2.6313      2.00000
    190       7.3375      0.00000
    191       8.8978      0.00000
```

```
 k-point     2 :       0.5000    0.0000    0.0000
  band No.  band energies     occupation
    188       1.9026      2.00000
    189       1.9469      2.00000
    190       9.6512      0.00000
    191       9.7283      0.00000
 k-point     1 :       0.0000    0.0000    0.0000
  band No.  band energies     occupation
    188       1.7005      2.00000
    189       1.7085      2.00000
    190       7.7773      0.00000
    191       9.3782      0.00000
```

Here the gaps are 7.3375 − 2.8571 = 4.480 eV and 7.7773 − 1.9469 = 5.830 eV, so the hybrid's change is +1.350 eV. HSE06's gaps on the two meshes differ by |5.8413 − 5.8304| = 0.0109 eV.

Spin–orbit coupling was left out, since no p, d or f shell of arsenic or a heavier element makes up 5% of either band edge.

#### Which transitions are allowed

A transition's oscillator strength along an axis is f = ΔE |r|² / (ħ²/2m), with r the dipole between its two states, read from VASP's file WAVEDER. It is added up over degenerate levels, for one spin. ħ²/2m is 3.810 eV Å². Here and below, physical constants are CODATA's. V1 is the highest filled band and C1 the lowest empty one. Here a transition counts as allowed if f reaches 0.05 along some axis, as forbidden if it stays under 0.001, and as weak in between. These are the lowest at the points of the further run, among those from at most the 11 highest filled bands to at most the 7 lowest empty ones, with r²SCAN+rVV10's own energies.

At Γ:

| ΔE (eV) | From | To | r² along x, y, z (Å²) | f along x | f along y | f along z | Kind |
| --- | --- | --- | --- | --- | --- | --- | --- |
| 4.652 | V1 (O p 84% and Zn d 14%) | C1 (Zn s 49% and O s 37%) | 0.0011, 0.0016, 0.0007 | 0.0014 | 0.0020 | 0.0008 | weak |
| 4.672 | V2 (O p 87% and Zn d 10%) | C1 (Zn s 49% and O s 37%) | 0.0001, 0.0000, 0.0004 | 0.0001 | 0.0000 | 0.0005 | forbidden |
| 4.751 | V3 (O p 94%) | C1 (Zn s 49% and O s 37%) | 0.0002, 0.0169, 0.0429 | 0.0002 | 0.0211 | 0.0536 | allowed |
| 4.883 | V4 (O p 90%) | C1 (Zn s 49% and O s 37%) | 0.0058, 0.0003, 0.0051 | 0.0075 | 0.0004 | 0.0065 | weak |
| 4.905 | V5 (O p 90%) | C1 (Zn s 49% and O s 37%) | 0.0184, 0.0000, 0.0007 | 0.0237 | 0.0000 | 0.0009 | weak |
| 4.957 | V6 (O p 89%) | C1 (Zn s 49% and O s 37%) | 0.0077, 0.0319, 0.0002 | 0.0100 | 0.0415 | 0.0003 | weak |
| 5.027 | V7 (O p 90%) | C1 (Zn s 49% and O s 37%) | 0.0277, 0.0033, 0.0100 | 0.0365 | 0.0044 | 0.0132 | weak |
| 5.056 | V8 (O p 88% and Zn d 10%) | C1 (Zn s 49% and O s 37%) | 0.0001, 0.0000, 0.0034 | 0.0001 | 0.0000 | 0.0045 | weak |
| 5.119 | V9 (O p 84% and Zn d 13%) | C1 (Zn s 49% and O s 37%) | 0.0018, 0.0046, 0.0041 | 0.0024 | 0.0062 | 0.0055 | weak |
| 5.163 | V10 (O p 86% and Zn d 11%) | C1 (Zn s 49% and O s 37%) | 0.0012, 0.0020, 0.0037 | 0.0016 | 0.0027 | 0.0050 | weak |
| 5.207 | V11 (O p 91%) | C1 (Zn s 49% and O s 37%) | 0.0118, 0.0027, 0.0241 | 0.0161 | 0.0037 | 0.0329 | weak |
| 6.228 | V1 (O p 84% and Zn d 14%) | C2 (Zn s 46%, O p 26% and O s 19%) | 0.0041, 0.0014, 0.0129 | 0.0067 | 0.0023 | 0.0211 | weak |

At (0.4, 0.5, 0.5):

| ΔE (eV) | From | To | r² along x, y, z (Å²) | f along x | f along y | f along z | Kind |
| --- | --- | --- | --- | --- | --- | --- | --- |
| 6.157 | V1 (O p 87% and Zn d 11%) | C1 (Zn s 51%, O p 22% and O s 17%) | 0.0012, 0.0006, 0.0003 | 0.0019 | 0.0009 | 0.0005 | weak |
| 6.223 | V2 (O p 89%) | C1 (Zn s 51%, O p 22% and O s 17%) | 0.0009, 0.0015, 0.0003 | 0.0014 | 0.0025 | 0.0005 | weak |
| 6.267 | V1 (O p 87% and Zn d 11%) | C2 (Zn s 55%, O p 19% and O s 14%) | 0.0050, 0.0025, 0.0040 | 0.0082 | 0.0041 | 0.0066 | weak |
| 6.288 | V3 (O p 89%) | C1 (Zn s 51%, O p 22% and O s 17%) | 0.0068, 0.0010, 0.0037 | 0.0112 | 0.0017 | 0.0060 | weak |
| 6.333 | V2 (O p 89%) | C2 (Zn s 55%, O p 19% and O s 14%) | 0.0016, 0.0036, 0.0021 | 0.0027 | 0.0060 | 0.0034 | weak |
| 6.352 | V1 (O p 87% and Zn d 11%) | C3 (Zn s 52%, O p 21% and O s 15%) | 0.0017, 0.0016, 0.0004 | 0.0028 | 0.0026 | 0.0006 | weak |
| 6.398 | V3 (O p 89%) | C2 (Zn s 55%, O p 19% and O s 14%) | 0.0008, 0.0008, 0.0042 | 0.0014 | 0.0014 | 0.0071 | weak |
| 6.418 | V2 (O p 89%) | C3 (Zn s 52%, O p 21% and O s 15%) | 0.0137, 0.0012, 0.0030 | 0.0231 | 0.0020 | 0.0050 | weak |
| 6.445 | V4 (O p 87% and Zn d 11%) | C1 (Zn s 51%, O p 22% and O s 17%) | 0.0043, 0.0007, 0.0042 | 0.0072 | 0.0012 | 0.0072 | weak |
| 6.483 | V3 (O p 89%) | C3 (Zn s 52%, O p 21% and O s 15%) | 0.0001, 0.0154, 0.0077 | 0.0002 | 0.0263 | 0.0131 | weak |
| 6.486 | V5 (O p 88% and Zn d 11%) | C1 (Zn s 51%, O p 22% and O s 17%) | 0.0005, 0.0100, 0.0288 | 0.0009 | 0.0170 | 0.0490 | weak |
| 6.527 | V6 (O p 89%) | C1 (Zn s 51%, O p 22% and O s 17%) | 0.0029, 0.0023, 0.0004 | 0.0049 | 0.0039 | 0.0006 | weak |

The lowest transition, at Γ, goes from O p 84% and Zn d 14% to Zn s 49% and O s 37%. It is weak, with f = 0.002 along y. The lowest allowed one at the points listed lies 0.099 eV higher, at Γ.

#### The spectrum

These are rows of VASP's imaginary part, every 0.1 eV and then every 0.5, on the 6×2×2 mesh, from just under the gap, before any shift.

```
  frequency dependent IMAGINARY DIELECTRIC FUNCTION (independent particle, no local field effects) density-density
     E(ev)      X         Y         Z        XY        YZ        ZX
    4.400000    0.000000    0.000000    0.000000    0.000000    0.000000    0.000000
    4.500000    0.000000    0.000000    0.000000    0.000000    0.000000    0.000000
    4.600000    0.000000    0.000000    0.000000    0.000000    0.000000    0.000000
    4.700000    0.000028    0.000039    0.000040    0.000007    0.000006   -0.000011
    4.800000    0.000347    0.000556    0.000789    0.000040    0.000239   -0.000144
    4.900000    0.001222    0.002348    0.003959    0.000091    0.001617   -0.000539
    5.000000    0.004126    0.006031    0.010342   -0.000033    0.004439   -0.001345
    5.100000    0.011433    0.013723    0.021174    0.000148    0.008927   -0.002413
    5.200000    0.025786    0.027580    0.038678    0.001971    0.015032   -0.003541
    5.300000    0.047042    0.042688    0.054128    0.004139    0.018926   -0.005279
    5.400000    0.077215    0.059312    0.060408    0.002579    0.018710   -0.006026
    5.500000    0.102241    0.082372    0.082210    0.005967    0.023739   -0.002787
    5.600000    0.127111    0.101289    0.112627    0.011997    0.030422   -0.002070
    5.700000    0.157539    0.113822    0.143436    0.011906    0.033592   -0.006653
    5.800000    0.209275    0.128975    0.169408    0.005574    0.033658   -0.025193
    5.900000    0.271905    0.155731    0.197020    0.003473    0.032580   -0.030029
    6.000000    0.355634    0.199253    0.237135    0.001157    0.034951   -0.031726
    6.100000    0.442317    0.280148    0.317333   -0.011018    0.039314   -0.036747
    6.200000    0.571223    0.410550    0.458453   -0.018754    0.057584   -0.030502
    6.300000    0.692373    0.556993    0.603213   -0.018628    0.071158   -0.039441
    6.400000    0.746876    0.661402    0.707390   -0.040180    0.061203   -0.027686
    6.500000    0.750142    0.744931    0.814176   -0.030926    0.077766    0.012666
    6.600000    1.041168    0.868672    0.981714    0.051151    0.108446    0.102640
    6.700000    1.037704    0.947620    1.077844    0.003296    0.103193   -0.019962
    6.800000    1.039387    0.991198    1.104088   -0.023281    0.086811   -0.002726
    6.900000    1.020547    0.997965    1.041063    0.012426    0.087467    0.038902
    7.000000    1.216465    1.125793    1.207949    0.059264    0.141164    0.020524
    7.100000    1.243732    1.099459    1.273488   -0.012827    0.149129   -0.038371
    7.200000    1.175733    1.193541    1.352624   -0.012555    0.059370   -0.045123
    7.300000    1.240149    1.321493    1.471954   -0.046081    0.155863   -0.085803
    7.400000    1.262263    1.277212    1.406148   -0.016579    0.010080   -0.011394
    7.500000    1.270121    1.410554    1.430510   -0.004555    0.020606    0.057714
    7.600000    1.246666    1.424520    1.456926   -0.058186   -0.182996    0.054208
    7.700000    1.148025    1.313945    1.308589   -0.035079   -0.154014    0.064098
    7.800000    1.151163    1.198692    1.259896    0.013071   -0.065612    0.019970
    7.900000    1.110978    1.187081    1.405899   -0.029321    0.042205   -0.011088
    8.000000    1.056165    1.129552    1.370725   -0.061380    0.111693   -0.027396
    8.100000    1.063749    1.286315    1.344803   -0.030544    0.047141   -0.040840
    8.200000    1.047475    1.220104    1.300423   -0.036740    0.136013    0.077414
    8.300000    0.993284    1.266745    1.266829   -0.038201    0.088557    0.107602
    8.400000    0.997936    1.369360    1.364067   -0.085811    0.045326    0.101915
    8.500000    0.989179    1.400060    1.335480   -0.124826    0.001913    0.120122
    8.600000    0.970452    1.422082    1.290192   -0.162147   -0.055075    0.132111
    8.700000    0.936637    1.623412    1.353184   -0.111965   -0.126922    0.059609
    8.800000    0.940713    1.568650    1.378132   -0.071111   -0.085379    0.029466
    8.900000    0.995993    1.521145    1.396139   -0.031131   -0.056570    0.039889
    9.000000    0.989381    1.620640    1.403842   -0.019561    0.002035    0.081794
    9.100000    1.094385    1.582000    1.542079   -0.051095    0.005511    0.023451
    9.200000    1.006288    1.649050    1.463227   -0.045077   -0.010255   -0.007037
    9.300000    1.155336    1.938057    1.961423   -0.034981    0.064034    0.020034
    9.400000    1.230484    1.952612    1.901844   -0.040298    0.060060   -0.010736
    9.500000    1.407519    2.185241    2.234567    0.082887   -0.024271   -0.049562
    9.600000    1.354315    2.361641    2.369019   -0.022083    0.002594   -0.027224
    9.700000    1.533826    2.249756    2.315995    0.042217   -0.012813    0.009527
    9.800000    1.844404    2.801123    2.615085    0.000136   -0.118729    0.020686
    9.900000    1.751084    3.051115    2.861258   -0.038798   -0.127096    0.026321
   10.000000    2.072374    3.327180    3.147819   -0.093000   -0.034878    0.014447
   10.100000    2.172680    3.333989    3.169355   -0.166628   -0.045078   -0.071609
   10.200000    2.371369    3.431180    3.133758   -0.075601   -0.422642    0.127037
   10.300000    2.303616    3.319773    3.052054    0.058062   -0.205105   -0.061695
   10.400000    2.648437    3.211291    3.095750   -0.114299   -0.097476    0.171488
   10.500000    2.568340    3.348876    2.773756    0.072910    0.001410    0.037245
   10.600000    2.825069    3.256661    2.969066   -0.269973   -0.116247    0.159682
   10.700000    3.085447    3.387351    3.247442   -0.229041    0.144462    0.294178
   10.800000    3.086320    3.494747    3.263682   -0.251571    0.021172    0.154855
   10.900000    3.205533    3.545014    3.325599   -0.092123   -0.194883    0.097652
   11.000000    3.262786    3.652436    3.335348   -0.148733   -0.200874   -0.009192
   11.100000    3.709300    3.750087    3.514173   -0.196021   -0.076756    0.197553
   11.200000    3.316909    3.542544    3.688288   -0.085542    0.121874    0.032623
   11.300000    3.420050    3.499431    3.527909   -0.043574    0.063353    0.030488
   11.400000    3.395730    3.364799    3.420767   -0.201685    0.054116   -0.014419
   11.500000    3.381637    3.396491    3.504278   -0.198113    0.074720    0.127114
   11.600000    3.502880    3.480235    3.539534   -0.170514    0.054442    0.018570
   11.700000    3.546541    3.441182    3.525978   -0.170124   -0.059042    0.049773
   11.800000    3.715310    3.393673    3.478063   -0.129526    0.034388    0.099999
   11.900000    3.656693    3.117249    3.144093   -0.096378   -0.037940    0.065202
   12.000000    3.958187    3.272432    3.209991    0.020437   -0.116245    0.097025
   12.100000    3.964481    3.170286    3.384342    0.058426    0.148324   -0.030334
   12.200000    3.727935    3.034835    3.228592   -0.087704   -0.008607    0.113818
   12.300000    4.044464    3.269054    3.269298    0.063923   -0.069797    0.065829
   12.400000    3.890198    2.969283    3.153274   -0.024012    0.038873    0.060243
   12.500000    3.673159    3.014915    3.170709    0.033345    0.050741    0.097140
   12.600000    3.659090    2.863356    3.173430   -0.092497    0.029482   -0.154714
   12.700000    3.614207    2.864743    3.018983   -0.019968    0.138655   -0.054190
   12.800000    3.619312    2.945038    2.920335    0.023410   -0.006369    0.070620
   12.900000    3.358291    2.876519    2.798939   -0.069180    0.090573    0.118718
   13.000000    3.243290    2.862540    2.987614   -0.080428    0.126105    0.064203
   13.100000    3.130355    2.850415    2.841106   -0.058679    0.223064   -0.031364
   13.200000    3.019139    2.617214    2.786425   -0.066049    0.090362    0.076433
   13.300000    3.188667    2.802838    3.046768   -0.011662    0.177119    0.113091
   13.400000    3.026899    2.919279    2.983863   -0.088174    0.015305    0.118462
   13.500000    3.004643    2.720113    2.690482   -0.075247    0.048958    0.053424
   13.600000    2.958698    2.699533    2.711849   -0.115615    0.023346    0.137382
   13.700000    2.821506    2.770707    2.732127   -0.095146    0.032172    0.062436
   13.800000    2.930165    2.637489    2.694234   -0.153124    0.034854    0.047328
   13.900000    2.816892    2.611455    2.655504   -0.065061   -0.062434    0.063821
   14.000000    2.908015    2.650770    2.671025   -0.154810   -0.072448    0.098486
   14.100000    2.739378    2.569473    2.519338   -0.138036   -0.101459    0.073902
   14.200000    2.667846    2.552099    2.537585   -0.053455   -0.079069    0.098260
   14.300000    2.510922    2.586982    2.552339   -0.106240   -0.166153    0.063776
   14.400000    2.572493    2.632843    2.546049    0.022711   -0.174879    0.030983
   14.500000    2.724984    2.560878    2.548442   -0.033384   -0.139959    0.038227
   14.600000    2.618711    2.582958    2.456341    0.062895   -0.111921    0.043201
   15.000000    2.416642    2.438349    2.455545    0.077973   -0.042024   -0.030063
   15.500000    2.309696    2.375768    2.439779   -0.001283   -0.005328   -0.013786
   16.000000    2.476954    2.553383    2.401864    0.012360    0.004108    0.000006
   16.500000    2.418178    2.347283    2.261742    0.014132   -0.107608   -0.025557
   17.000000    2.321438    2.392783    2.072551   -0.028052   -0.173223   -0.034107
   17.500000    2.395423    2.310538    2.247984   -0.002766   -0.038358    0.060715
   18.000000    2.429061    2.290104    2.241749    0.113183   -0.045066   -0.038706
   18.500000    2.259474    2.071650    2.038649    0.062578   -0.074705   -0.023145
   19.000000    1.937242    1.828867    1.709903   -0.015990   -0.022187    0.014026
   19.500000    1.702576    1.537055    1.567348    0.033378    0.072380   -0.031998
   20.000000    1.381039    1.366799    1.447018   -0.001281   -0.000477   -0.076818
   20.500000    1.280865    1.246273    1.318901    0.032323    0.026066   -0.059729
   21.000000    1.117649    1.176355    1.260656    0.023324   -0.018502   -0.041364
   21.500000    1.038668    1.094230    1.103694   -0.010006    0.014655    0.046737
   22.000000    0.909989    0.935556    0.966992    0.018318    0.032980   -0.002217
   22.500000    0.900966    0.893845    0.933193   -0.011615    0.036395   -0.013888
   23.000000    0.859094    0.845962    0.892959    0.032766    0.063166   -0.034530
   23.500000    0.819915    0.818694    0.833869    0.039068    0.024706   -0.025665
```

Every transition under 30 eV was moved up by the 1.424 eV that brings the gap to HSE06's, with its dipole kept, and ε₁ was found again. That takes the mean static permittivity from 2.80 to 2.61, with principal values from 2.57 to 2.64.

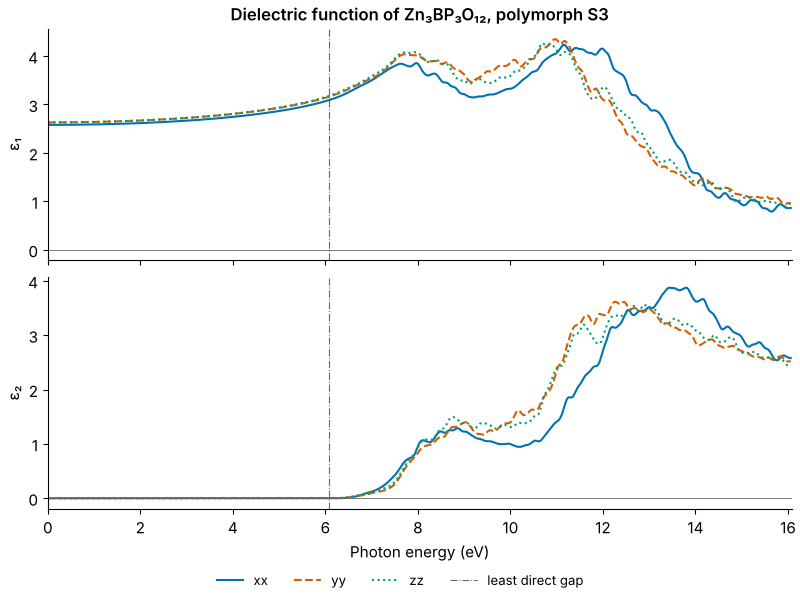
The real (top) and imaginary (bottom) diagonal parts of the dielectric tensor from independent transitions in r²SCAN+rVV10, moved up by 1.42 eV to HSE06's gap, smoothed by 0.05 eV.

The table gives the tensor that results, in the axes above, each value as a mean over 0.02 eV. The complex index is n + ik = √ε, the absorption coefficient is α = 4πk/λ, and the reflectance face on is |(√ε − 1)/(√ε + 1)|². In the table n, k and α are those of the mean of the tensor's diagonal, and R is the mean over its three principal polarisations.

| Energy (eV) | ε₁ xx | ε₁ yy | ε₁ zz | ε₁ xy | ε₁ xz | ε₁ yz | ε₂ xx | ε₂ yy | ε₂ zz | ε₂ xy | ε₂ xz | ε₂ yz | n | k | α (1/µm) | R (%) |
| --- | --- | --- | --- | --- | --- | --- | --- | --- | --- | --- | --- | --- | --- | --- | --- | --- |
| 0.0 | 2.58 | 2.63 | 2.63 | -0.02 | 0.01 | 0.00 | 0.00 | 0.00 | 0.00 | 0.00 | 0.00 | 0.00 | 1.617 | 0.000 | 0.00 | 5.6 |
| 0.5 | 2.58 | 2.63 | 2.63 | -0.02 | 0.01 | 0.00 | 0.00 | 0.00 | 0.00 | 0.00 | 0.00 | 0.00 | 1.617 | 0.000 | 0.00 | 5.6 |
| 1.0 | 2.59 | 2.64 | 2.64 | -0.02 | 0.01 | 0.00 | 0.00 | 0.00 | 0.00 | 0.00 | 0.00 | 0.00 | 1.619 | 0.000 | 0.00 | 5.6 |
| 1.5 | 2.60 | 2.65 | 2.65 | -0.02 | 0.01 | 0.00 | 0.00 | 0.00 | 0.00 | 0.00 | 0.00 | 0.00 | 1.623 | 0.000 | 0.00 | 5.6 |
| 2.0 | 2.62 | 2.67 | 2.67 | -0.02 | 0.01 | 0.00 | 0.00 | 0.00 | 0.00 | 0.00 | 0.00 | 0.00 | 1.628 | 0.000 | 0.00 | 5.7 |
| 2.5 | 2.64 | 2.69 | 2.69 | -0.02 | 0.01 | 0.00 | 0.00 | 0.00 | 0.00 | 0.00 | 0.00 | 0.00 | 1.635 | 0.000 | 0.00 | 5.8 |
| 3.0 | 2.67 | 2.72 | 2.72 | -0.02 | 0.01 | 0.00 | 0.00 | 0.00 | 0.00 | 0.00 | 0.00 | 0.00 | 1.644 | 0.000 | 0.00 | 5.9 |
| 3.5 | 2.70 | 2.76 | 2.76 | -0.02 | 0.01 | 0.00 | 0.00 | 0.00 | 0.00 | 0.00 | 0.00 | 0.00 | 1.655 | 0.000 | 0.00 | 6.1 |
| 4.0 | 2.74 | 2.80 | 2.81 | -0.02 | 0.01 | 0.00 | 0.00 | 0.00 | 0.00 | 0.00 | 0.00 | 0.00 | 1.669 | 0.000 | 0.00 | 6.3 |
| 4.5 | 2.80 | 2.86 | 2.87 | -0.02 | 0.01 | 0.01 | 0.00 | 0.00 | 0.00 | 0.00 | 0.00 | 0.00 | 1.686 | 0.000 | 0.00 | 6.5 |
| 5.0 | 2.87 | 2.93 | 2.94 | -0.02 | 0.01 | 0.01 | 0.00 | 0.00 | 0.00 | 0.00 | 0.00 | 0.00 | 1.706 | 0.000 | 0.00 | 6.8 |
| 5.1 | 2.88 | 2.95 | 2.95 | -0.02 | 0.01 | 0.01 | 0.00 | 0.00 | 0.00 | 0.00 | 0.00 | 0.00 | 1.711 | 0.000 | 0.00 | 6.9 |
| 5.2 | 2.90 | 2.96 | 2.97 | -0.02 | 0.01 | 0.01 | 0.00 | 0.00 | 0.00 | 0.00 | 0.00 | 0.00 | 1.716 | 0.000 | 0.00 | 6.9 |
| 5.3 | 2.91 | 2.98 | 2.99 | -0.03 | 0.01 | 0.01 | 0.00 | 0.00 | 0.00 | 0.00 | 0.00 | 0.00 | 1.721 | 0.000 | 0.00 | 7.0 |
| 5.4 | 2.93 | 3.00 | 3.01 | -0.03 | 0.01 | 0.01 | 0.00 | 0.00 | 0.00 | 0.00 | 0.00 | 0.00 | 1.726 | 0.000 | 0.00 | 7.1 |
| 5.5 | 2.95 | 3.02 | 3.03 | -0.03 | 0.01 | 0.01 | 0.00 | 0.00 | 0.00 | 0.00 | 0.00 | 0.00 | 1.732 | 0.000 | 0.00 | 7.2 |
| 5.6 | 2.97 | 3.04 | 3.05 | -0.03 | 0.01 | 0.01 | 0.00 | 0.00 | 0.00 | 0.00 | 0.00 | 0.00 | 1.738 | 0.000 | 0.00 | 7.3 |
| 5.7 | 2.99 | 3.06 | 3.07 | -0.03 | 0.01 | 0.01 | 0.00 | 0.00 | 0.00 | 0.00 | 0.00 | 0.00 | 1.745 | 0.000 | 0.00 | 7.4 |
| 5.8 | 3.02 | 3.09 | 3.10 | -0.03 | 0.01 | 0.01 | 0.00 | 0.00 | 0.00 | 0.00 | 0.00 | 0.00 | 1.751 | 0.000 | 0.00 | 7.5 |
| 5.9 | 3.04 | 3.11 | 3.12 | -0.03 | 0.01 | 0.01 | 0.00 | 0.00 | 0.00 | 0.00 | 0.00 | 0.00 | 1.759 | 0.000 | 0.00 | 7.6 |
| 6.0 | 3.07 | 3.14 | 3.15 | -0.03 | 0.01 | 0.02 | 0.00 | 0.00 | 0.00 | 0.00 | 0.00 | 0.00 | 1.766 | 0.000 | 0.00 | 7.7 |
| 6.1 | 3.10 | 3.17 | 3.18 | -0.03 | 0.01 | 0.02 | 0.00 | 0.00 | 0.00 | 0.00 | 0.00 | 0.00 | 1.775 | 0.000 | 0.00 | 7.8 |
| 6.2 | 3.13 | 3.20 | 3.22 | -0.03 | 0.01 | 0.02 | 0.00 | 0.00 | 0.00 | 0.00 | 0.00 | 0.00 | 1.784 | 0.000 | 0.01 | 7.9 |
| 6.3 | 3.16 | 3.24 | 3.26 | -0.03 | 0.01 | 0.02 | 0.00 | 0.00 | 0.00 | 0.00 | 0.00 | 0.00 | 1.794 | 0.001 | 0.03 | 8.1 |
| 6.4 | 3.21 | 3.27 | 3.30 | -0.03 | 0.01 | 0.03 | 0.00 | 0.00 | 0.01 | 0.00 | 0.00 | 0.00 | 1.805 | 0.002 | 0.10 | 8.2 |
| 6.5 | 3.25 | 3.32 | 3.34 | -0.03 | 0.01 | 0.03 | 0.01 | 0.01 | 0.02 | 0.00 | 0.00 | 0.01 | 1.818 | 0.004 | 0.23 | 8.4 |
| 6.6 | 3.30 | 3.36 | 3.39 | -0.03 | 0.01 | 0.03 | 0.02 | 0.02 | 0.03 | 0.00 | 0.00 | 0.01 | 1.831 | 0.007 | 0.49 | 8.6 |
| 6.7 | 3.35 | 3.41 | 3.43 | -0.03 | 0.01 | 0.03 | 0.04 | 0.04 | 0.05 | 0.00 | 0.00 | 0.02 | 1.843 | 0.012 | 0.81 | 8.8 |
| 6.8 | 3.40 | 3.45 | 3.47 | -0.03 | 0.01 | 0.03 | 0.07 | 0.05 | 0.06 | 0.00 | -0.01 | 0.02 | 1.856 | 0.016 | 1.12 | 9.0 |
| 6.9 | 3.45 | 3.50 | 3.53 | -0.03 | 0.01 | 0.03 | 0.10 | 0.08 | 0.08 | 0.00 | 0.00 | 0.02 | 1.869 | 0.022 | 1.57 | 9.2 |
| 7.0 | 3.50 | 3.54 | 3.59 | -0.03 | 0.01 | 0.03 | 0.12 | 0.10 | 0.10 | 0.01 | 0.00 | 0.03 | 1.882 | 0.028 | 2.01 | 9.4 |
| 7.1 | 3.56 | 3.59 | 3.64 | -0.04 | 0.00 | 0.03 | 0.15 | 0.11 | 0.14 | 0.01 | 0.00 | 0.03 | 1.896 | 0.035 | 2.53 | 9.6 |
| 7.2 | 3.62 | 3.65 | 3.69 | -0.05 | 0.00 | 0.03 | 0.20 | 0.13 | 0.16 | 0.01 | -0.02 | 0.03 | 1.912 | 0.043 | 3.11 | 9.8 |
| 7.3 | 3.69 | 3.73 | 3.76 | -0.05 | 0.01 | 0.03 | 0.25 | 0.15 | 0.19 | 0.00 | -0.03 | 0.03 | 1.930 | 0.051 | 3.78 | 10.1 |
| 7.4 | 3.75 | 3.81 | 3.84 | -0.05 | 0.02 | 0.03 | 0.33 | 0.19 | 0.23 | 0.00 | -0.03 | 0.03 | 1.951 | 0.063 | 4.75 | 10.4 |
| 7.5 | 3.79 | 3.92 | 3.95 | -0.06 | 0.03 | 0.04 | 0.42 | 0.26 | 0.29 | -0.01 | -0.03 | 0.04 | 1.973 | 0.082 | 6.24 | 10.8 |
| 7.6 | 3.85 | 4.01 | 4.05 | -0.05 | 0.04 | 0.04 | 0.53 | 0.37 | 0.42 | -0.02 | -0.03 | 0.05 | 1.995 | 0.111 | 8.53 | 11.2 |
| 7.7 | 3.82 | 4.04 | 4.08 | -0.04 | 0.05 | 0.04 | 0.67 | 0.52 | 0.57 | -0.02 | -0.04 | 0.07 | 2.001 | 0.147 | 11.48 | 11.3 |
| 7.8 | 3.78 | 4.02 | 4.05 | -0.05 | 0.07 | 0.01 | 0.73 | 0.63 | 0.69 | -0.03 | -0.02 | 0.06 | 1.995 | 0.171 | 13.52 | 11.3 |
| 7.9 | 3.82 | 4.02 | 4.09 | -0.01 | 0.09 | 0.04 | 0.74 | 0.75 | 0.80 | -0.05 | 0.00 | 0.09 | 2.003 | 0.191 | 15.27 | 11.5 |
| 8.0 | 3.89 | 4.03 | 4.07 | 0.01 | 0.08 | 0.03 | 0.96 | 0.82 | 0.94 | 0.04 | 0.09 | 0.10 | 2.012 | 0.225 | 18.27 | 11.8 |
| 8.1 | 3.67 | 3.95 | 3.98 | -0.06 | -0.05 | -0.01 | 1.08 | 0.95 | 1.11 | 0.02 | 0.03 | 0.12 | 1.985 | 0.263 | 21.59 | 11.6 |
| 8.2 | 3.59 | 3.90 | 3.90 | -0.07 | 0.03 | -0.01 | 1.04 | 0.98 | 1.09 | 0.00 | -0.01 | 0.08 | 1.966 | 0.263 | 21.89 | 11.3 |
| 8.3 | 3.62 | 3.90 | 3.86 | -0.05 | 0.04 | -0.02 | 1.05 | 1.00 | 1.07 | 0.01 | 0.03 | 0.10 | 1.965 | 0.264 | 22.23 | 11.3 |
| 8.4 | 3.65 | 3.92 | 3.94 | -0.04 | -0.01 | 0.00 | 1.21 | 1.08 | 1.17 | 0.05 | 0.03 | 0.12 | 1.980 | 0.291 | 24.76 | 11.7 |
| 8.5 | 3.48 | 3.81 | 3.82 | -0.10 | -0.02 | -0.07 | 1.29 | 1.14 | 1.32 | 0.01 | -0.03 | 0.16 | 1.951 | 0.321 | 27.63 | 11.5 |
| 8.6 | 3.46 | 3.90 | 3.88 | -0.09 | 0.00 | -0.12 | 1.18 | 1.15 | 1.30 | -0.01 | -0.02 | 0.07 | 1.960 | 0.309 | 26.89 | 11.5 |
| 8.7 | 3.36 | 3.83 | 3.73 | -0.10 | 0.06 | -0.10 | 1.28 | 1.30 | 1.50 | -0.04 | -0.11 | 0.15 | 1.940 | 0.351 | 30.96 | 11.5 |
| 8.8 | 3.38 | 3.71 | 3.53 | -0.06 | 0.12 | -0.23 | 1.26 | 1.27 | 1.49 | -0.03 | -0.04 | 0.04 | 1.914 | 0.350 | 31.17 | 11.1 |
| 8.9 | 3.22 | 3.71 | 3.48 | -0.04 | 0.14 | -0.19 | 1.27 | 1.34 | 1.43 | -0.02 | 0.02 | 0.01 | 1.896 | 0.355 | 32.01 | 10.9 |
| 9.0 | 3.25 | 3.65 | 3.57 | -0.09 | 0.06 | -0.21 | 1.22 | 1.39 | 1.37 | -0.06 | 0.06 | -0.13 | 1.901 | 0.350 | 31.89 | 10.9 |
| 9.1 | 3.14 | 3.46 | 3.39 | -0.05 | 0.04 | -0.01 | 1.20 | 1.37 | 1.36 | -0.05 | 0.06 | -0.17 | 1.858 | 0.353 | 32.52 | 10.4 |
| 9.2 | 3.14 | 3.45 | 3.46 | -0.03 | 0.01 | 0.08 | 1.14 | 1.24 | 1.27 | -0.01 | 0.02 | -0.09 | 1.859 | 0.327 | 30.52 | 10.2 |
| 9.3 | 3.18 | 3.56 | 3.58 | -0.11 | 0.01 | 0.09 | 1.09 | 1.17 | 1.37 | 0.00 | 0.01 | 0.02 | 1.882 | 0.321 | 30.27 | 10.5 |
| 9.4 | 3.17 | 3.58 | 3.49 | -0.07 | 0.04 | 0.02 | 1.08 | 1.17 | 1.42 | -0.07 | -0.02 | 0.11 | 1.876 | 0.326 | 31.06 | 10.4 |
| 9.5 | 3.21 | 3.73 | 3.43 | -0.06 | 0.11 | -0.05 | 1.04 | 1.23 | 1.35 | -0.03 | -0.05 | 0.08 | 1.887 | 0.319 | 30.71 | 10.5 |
| 9.6 | 3.21 | 3.65 | 3.42 | -0.08 | 0.15 | -0.03 | 1.04 | 1.25 | 1.32 | -0.04 | 0.05 | 0.12 | 1.879 | 0.321 | 31.19 | 10.4 |
| 9.7 | 3.22 | 3.77 | 3.50 | -0.09 | 0.09 | -0.11 | 1.00 | 1.24 | 1.27 | -0.04 | 0.11 | 0.09 | 1.896 | 0.309 | 30.38 | 10.6 |
| 9.8 | 3.28 | 3.80 | 3.59 | -0.13 | 0.06 | -0.16 | 1.00 | 1.36 | 1.34 | -0.05 | 0.11 | 0.07 | 1.913 | 0.323 | 32.06 | 10.9 |
| 9.9 | 3.32 | 3.80 | 3.55 | -0.10 | 0.04 | -0.14 | 1.02 | 1.40 | 1.35 | -0.10 | 0.11 | -0.01 | 1.914 | 0.328 | 32.89 | 11.0 |
| 10.0 | 3.30 | 3.87 | 3.57 | -0.07 | 0.00 | -0.14 | 0.99 | 1.37 | 1.30 | -0.16 | 0.13 | -0.06 | 1.919 | 0.318 | 32.20 | 11.0 |
| 10.1 | 3.35 | 3.98 | 3.71 | 0.03 | -0.05 | -0.12 | 0.96 | 1.53 | 1.33 | -0.14 | 0.07 | -0.10 | 1.946 | 0.327 | 33.50 | 11.4 |
| 10.2 | 3.44 | 3.74 | 3.66 | 0.01 | -0.01 | 0.00 | 0.94 | 1.64 | 1.40 | -0.06 | 0.02 | -0.10 | 1.932 | 0.343 | 35.48 | 11.4 |
| 10.3 | 3.55 | 3.86 | 3.78 | 0.01 | 0.01 | 0.00 | 0.97 | 1.47 | 1.36 | -0.04 | 0.03 | -0.07 | 1.958 | 0.324 | 33.81 | 11.6 |
| 10.4 | 3.61 | 3.96 | 3.88 | 0.00 | 0.02 | 0.02 | 0.96 | 1.53 | 1.35 | -0.05 | 0.08 | 0.01 | 1.980 | 0.322 | 33.97 | 11.8 |
| 10.5 | 3.70 | 3.88 | 3.99 | -0.01 | -0.02 | -0.01 | 1.05 | 1.61 | 1.50 | -0.08 | 0.04 | 0.04 | 1.994 | 0.348 | 37.01 | 12.2 |
| 10.6 | 3.69 | 4.09 | 4.03 | -0.01 | -0.04 | -0.06 | 1.02 | 1.60 | 1.46 | -0.05 | 0.04 | 0.05 | 2.013 | 0.338 | 36.28 | 12.4 |
| 10.7 | 3.89 | 4.19 | 4.31 | 0.03 | -0.01 | -0.07 | 1.11 | 1.83 | 1.89 | -0.05 | 0.02 | 0.01 | 2.069 | 0.389 | 42.22 | 13.5 |
| 10.8 | 3.96 | 4.20 | 4.18 | -0.02 | -0.02 | -0.06 | 1.21 | 1.88 | 1.91 | -0.03 | 0.00 | 0.09 | 2.068 | 0.403 | 44.08 | 13.6 |
| 10.9 | 4.05 | 4.33 | 4.22 | -0.02 | -0.01 | -0.08 | 1.28 | 2.00 | 2.15 | 0.06 | -0.02 | -0.04 | 2.094 | 0.432 | 47.70 | 14.2 |
| 11.0 | 4.04 | 4.36 | 4.09 | -0.03 | 0.00 | -0.07 | 1.40 | 2.33 | 2.33 | -0.08 | 0.02 | -0.01 | 2.096 | 0.482 | 53.73 | 14.7 |
| 11.1 | 4.19 | 4.12 | 3.93 | -0.02 | 0.02 | -0.15 | 1.43 | 2.35 | 2.31 | 0.03 | 0.03 | -0.01 | 2.078 | 0.489 | 54.98 | 14.5 |
| 11.2 | 4.24 | 4.29 | 4.09 | -0.10 | 0.01 | -0.18 | 1.85 | 2.90 | 2.70 | 0.01 | -0.08 | -0.03 | 2.132 | 0.582 | 66.09 | 16.0 |
| 11.3 | 4.04 | 4.19 | 4.08 | -0.16 | 0.11 | -0.07 | 1.89 | 3.19 | 2.84 | -0.02 | -0.02 | -0.24 | 2.119 | 0.624 | 71.41 | 16.3 |
| 11.4 | 4.22 | 3.87 | 3.66 | -0.14 | 0.00 | -0.18 | 1.88 | 3.09 | 2.99 | -0.10 | 0.05 | -0.01 | 2.079 | 0.639 | 73.82 | 16.1 |
| 11.5 | 4.17 | 3.81 | 3.71 | -0.08 | 0.07 | -0.03 | 2.01 | 3.06 | 2.98 | -0.12 | -0.09 | -0.11 | 2.077 | 0.645 | 75.22 | 16.1 |
| 11.6 | 4.19 | 3.62 | 3.32 | -0.04 | 0.05 | -0.15 | 2.26 | 3.43 | 3.32 | -0.10 | 0.13 | -0.32 | 2.060 | 0.729 | 85.73 | 16.9 |
| 11.7 | 4.05 | 3.29 | 3.16 | -0.09 | -0.03 | 0.03 | 2.28 | 3.36 | 2.99 | 0.01 | 0.00 | -0.23 | 2.004 | 0.718 | 85.10 | 16.2 |
| 11.8 | 4.11 | 3.30 | 3.17 | -0.10 | 0.13 | 0.08 | 2.51 | 3.01 | 2.82 | -0.10 | 0.10 | -0.13 | 2.002 | 0.694 | 83.05 | 15.8 |
| 11.9 | 4.17 | 3.26 | 3.17 | -0.12 | 0.13 | 0.14 | 2.47 | 3.61 | 2.87 | -0.02 | 0.07 | 0.02 | 2.020 | 0.739 | 89.08 | 16.6 |
| 12.0 | 4.23 | 3.05 | 3.37 | -0.18 | 0.13 | -0.03 | 2.71 | 3.31 | 2.92 | -0.30 | 0.13 | -0.10 | 2.023 | 0.736 | 89.57 | 16.5 |
| 12.1 | 4.19 | 3.13 | 3.32 | 0.00 | 0.05 | 0.24 | 2.85 | 3.27 | 3.21 | -0.23 | 0.25 | -0.08 | 2.033 | 0.765 | 93.81 | 17.0 |
| 12.2 | 3.70 | 2.90 | 3.06 | 0.00 | -0.16 | -0.03 | 3.23 | 3.67 | 3.43 | -0.21 | 0.15 | 0.03 | 1.991 | 0.864 | 106.85 | 18.0 |
| 12.3 | 3.72 | 2.66 | 2.86 | 0.08 | -0.05 | 0.04 | 3.07 | 3.59 | 3.34 | -0.14 | 0.03 | -0.23 | 1.951 | 0.853 | 106.39 | 17.5 |
| 12.4 | 3.67 | 2.71 | 2.91 | 0.01 | -0.05 | 0.10 | 3.17 | 3.52 | 3.33 | -0.18 | 0.00 | -0.20 | 1.956 | 0.854 | 107.36 | 17.5 |
| 12.5 | 3.60 | 2.44 | 2.74 | 0.04 | 0.02 | 0.23 | 3.31 | 3.53 | 3.38 | -0.14 | 0.07 | -0.05 | 1.926 | 0.885 | 112.19 | 17.8 |
| 12.6 | 3.15 | 2.44 | 2.83 | 0.03 | -0.02 | 0.25 | 3.44 | 3.46 | 3.45 | -0.08 | -0.05 | 0.05 | 1.905 | 0.906 | 115.69 | 17.8 |
| 12.7 | 3.21 | 2.24 | 2.44 | 0.01 | 0.04 | 0.07 | 3.36 | 3.48 | 3.55 | -0.07 | 0.01 | 0.03 | 1.868 | 0.927 | 119.32 | 17.9 |
| 12.8 | 3.04 | 2.10 | 2.44 | 0.01 | 0.01 | 0.08 | 3.46 | 3.53 | 3.41 | -0.23 | 0.00 | 0.07 | 1.846 | 0.939 | 121.85 | 17.9 |
| 12.9 | 2.96 | 2.11 | 2.19 | 0.00 | 0.06 | 0.01 | 3.45 | 3.41 | 3.67 | -0.17 | 0.12 | 0.12 | 1.828 | 0.960 | 125.47 | 18.1 |
| 13.0 | 2.86 | 1.95 | 2.16 | 0.09 | -0.02 | -0.05 | 3.66 | 3.55 | 3.54 | -0.19 | 0.04 | 0.11 | 1.816 | 0.986 | 129.98 | 18.5 |
| 13.1 | 2.92 | 1.87 | 2.03 | 0.19 | 0.06 | 0.01 | 3.50 | 3.40 | 3.48 | -0.23 | -0.01 | -0.07 | 1.791 | 0.966 | 128.28 | 18.1 |
| 13.2 | 2.87 | 1.78 | 1.88 | 0.18 | 0.09 | 0.04 | 3.67 | 3.28 | 3.46 | -0.10 | 0.10 | -0.02 | 1.771 | 0.979 | 130.97 | 18.2 |
| 13.3 | 2.61 | 1.67 | 1.77 | 0.14 | -0.02 | 0.01 | 3.80 | 3.20 | 3.21 | -0.07 | 0.06 | -0.07 | 1.728 | 0.985 | 132.75 | 17.9 |
| 13.4 | 2.58 | 1.70 | 1.87 | 0.17 | 0.00 | 0.05 | 3.98 | 3.30 | 3.24 | 0.09 | 0.11 | -0.14 | 1.748 | 1.004 | 136.31 | 18.3 |
| 13.5 | 2.34 | 1.63 | 1.87 | 0.08 | -0.03 | 0.11 | 3.85 | 3.10 | 3.26 | 0.04 | -0.02 | 0.07 | 1.713 | 0.994 | 135.96 | 17.9 |
| 13.6 | 2.11 | 1.54 | 1.66 | -0.03 | 0.05 | -0.06 | 3.90 | 3.18 | 3.33 | -0.04 | 0.08 | 0.07 | 1.683 | 1.031 | 142.18 | 18.5 |
| 13.7 | 2.11 | 1.63 | 1.60 | 0.10 | 0.01 | 0.03 | 3.84 | 3.05 | 3.18 | 0.00 | 0.04 | -0.05 | 1.670 | 1.004 | 139.44 | 17.9 |
| 13.8 | 1.87 | 1.40 | 1.59 | 0.02 | -0.03 | 0.08 | 3.93 | 3.08 | 3.16 | -0.02 | 0.11 | -0.05 | 1.641 | 1.034 | 144.61 | 18.4 |
| 13.9 | 1.62 | 1.41 | 1.44 | 0.11 | -0.04 | 0.10 | 3.75 | 3.05 | 3.23 | 0.00 | 0.08 | 0.05 | 1.604 | 1.042 | 146.76 | 18.4 |
| 14.0 | 1.58 | 1.29 | 1.43 | -0.03 | -0.09 | 0.04 | 3.50 | 2.80 | 3.03 | -0.03 | -0.06 | 0.08 | 1.559 | 0.997 | 141.50 | 17.3 |
| 14.1 | 1.54 | 1.48 | 1.33 | 0.04 | 0.06 | 0.07 | 3.69 | 2.87 | 3.09 | -0.03 | -0.04 | 0.13 | 1.577 | 1.020 | 145.70 | 17.8 |
| 14.2 | 1.28 | 1.53 | 1.38 | 0.05 | 0.05 | 0.00 | 3.73 | 2.88 | 2.88 | -0.06 | 0.09 | 0.05 | 1.558 | 1.015 | 146.11 | 17.7 |
| 14.3 | 1.23 | 1.42 | 1.36 | -0.09 | 0.05 | 0.01 | 3.49 | 2.96 | 2.89 | -0.04 | 0.09 | 0.13 | 1.536 | 1.013 | 146.78 | 17.6 |
| 14.4 | 1.06 | 1.23 | 1.31 | 0.01 | -0.09 | 0.03 | 3.38 | 2.89 | 2.99 | -0.10 | 0.17 | 0.07 | 1.502 | 1.028 | 150.08 | 17.9 |
| 14.5 | 1.01 | 1.29 | 1.17 | 0.04 | -0.03 | 0.07 | 3.24 | 2.78 | 2.81 | -0.10 | -0.05 | 0.15 | 1.470 | 1.002 | 147.30 | 17.2 |
| 14.6 | 1.16 | 1.19 | 1.22 | 0.03 | 0.05 | -0.11 | 3.08 | 2.78 | 2.90 | -0.04 | 0.11 | 0.16 | 1.474 | 0.991 | 146.68 | 17.0 |
| 14.7 | 1.11 | 1.26 | 1.31 | 0.02 | -0.03 | -0.06 | 3.12 | 2.80 | 2.90 | 0.00 | 0.17 | 0.13 | 1.485 | 0.989 | 147.34 | 17.0 |
| 14.8 | 1.03 | 1.30 | 1.13 | 0.00 | -0.06 | -0.21 | 3.05 | 2.84 | 2.99 | -0.13 | 0.14 | 0.11 | 1.471 | 1.006 | 150.83 | 17.4 |
| 14.9 | 1.02 | 1.17 | 0.94 | -0.02 | -0.06 | -0.07 | 3.03 | 2.68 | 2.71 | -0.03 | 0.05 | 0.00 | 1.421 | 0.987 | 149.05 | 16.9 |
| 15.0 | 0.91 | 1.11 | 1.05 | 0.01 | -0.01 | -0.13 | 3.00 | 2.74 | 2.65 | -0.12 | 0.10 | 0.02 | 1.414 | 0.989 | 150.35 | 16.9 |
| 15.1 | 0.91 | 1.13 | 1.09 | 0.00 | -0.06 | -0.13 | 2.81 | 2.74 | 2.69 | -0.07 | 0.08 | 0.05 | 1.411 | 0.974 | 149.01 | 16.5 |
| 15.2 | 1.09 | 1.09 | 1.09 | 0.03 | -0.13 | -0.15 | 2.80 | 2.62 | 2.65 | -0.15 | 0.09 | 0.06 | 1.412 | 0.952 | 146.59 | 16.0 |
| 15.3 | 1.02 | 1.10 | 0.98 | 0.06 | -0.04 | -0.20 | 2.79 | 2.59 | 2.71 | -0.06 | 0.05 | -0.03 | 1.400 | 0.963 | 149.28 | 16.3 |
| 15.4 | 0.92 | 1.10 | 1.02 | 0.07 | -0.06 | -0.14 | 2.91 | 2.61 | 2.57 | -0.16 | 0.07 | -0.06 | 1.395 | 0.966 | 150.76 | 16.3 |
| 15.5 | 0.87 | 1.12 | 0.99 | 0.14 | -0.07 | -0.11 | 2.71 | 2.49 | 2.51 | -0.13 | 0.03 | -0.09 | 1.369 | 0.940 | 147.68 | 15.8 |
| 15.6 | 0.79 | 1.03 | 0.96 | 0.19 | -0.10 | -0.08 | 2.78 | 2.63 | 2.63 | -0.04 | 0.09 | -0.08 | 1.371 | 0.977 | 154.49 | 16.7 |
| 15.7 | 0.82 | 1.10 | 0.97 | 0.14 | -0.13 | -0.13 | 2.56 | 2.57 | 2.57 | -0.06 | 0.06 | -0.11 | 1.361 | 0.943 | 150.07 | 15.9 |
| 15.8 | 0.97 | 1.09 | 0.98 | 0.17 | -0.15 | -0.03 | 2.50 | 2.65 | 2.56 | 0.00 | 0.06 | -0.18 | 1.374 | 0.935 | 149.73 | 15.6 |
| 15.9 | 0.94 | 0.93 | 0.89 | 0.14 | -0.13 | 0.03 | 2.63 | 2.58 | 2.54 | -0.05 | 0.04 | -0.13 | 1.352 | 0.955 | 153.86 | 16.1 |
| 16.0 | 0.88 | 1.01 | 0.96 | 0.15 | -0.11 | 0.07 | 2.56 | 2.50 | 2.40 | 0.06 | 0.02 | -0.12 | 1.343 | 0.926 | 150.10 | 15.4 |
| 16.5 | 0.84 | 0.91 | 0.85 | 0.07 | -0.08 | 0.10 | 2.42 | 2.40 | 2.39 | 0.11 | -0.06 | 0.03 | 1.308 | 0.919 | 153.62 | 15.2 |
| 17.0 | 0.93 | 0.89 | 0.85 | 0.02 | -0.01 | -0.05 | 2.39 | 2.39 | 2.34 | -0.03 | -0.01 | 0.00 | 1.310 | 0.907 | 156.24 | 14.9 |
| 17.5 | 0.72 | 0.72 | 0.61 | 0.07 | -0.08 | -0.06 | 2.45 | 2.43 | 2.41 | 0.04 | 0.01 | -0.10 | 1.267 | 0.958 | 169.96 | 16.4 |
| 18.0 | 0.59 | 0.67 | 0.60 | 0.00 | 0.00 | -0.02 | 2.36 | 2.46 | 2.43 | 0.00 | -0.04 | -0.09 | 1.248 | 0.968 | 176.67 | 16.7 |
| 18.5 | 0.44 | 0.41 | 0.56 | 0.04 | -0.02 | 0.02 | 2.28 | 2.37 | 2.19 | -0.08 | 0.02 | -0.22 | 1.184 | 0.964 | 180.77 | 16.9 |
| 19.0 | 0.40 | 0.23 | 0.30 | 0.09 | -0.11 | 0.05 | 2.35 | 2.32 | 2.17 | 0.03 | 0.01 | 0.00 | 1.142 | 0.998 | 192.17 | 18.2 |
| 19.5 | 0.03 | -0.07 | 0.01 | 0.02 | -0.01 | 0.07 | 2.42 | 2.16 | 2.24 | 0.07 | -0.07 | -0.03 | 1.064 | 1.069 | 211.21 | 21.2 |
| 20.0 | -0.15 | -0.15 | -0.15 | -0.07 | 0.04 | 0.05 | 2.25 | 2.06 | 2.01 | 0.00 | 0.00 | -0.02 | 0.991 | 1.063 | 215.56 | 22.2 |
| 20.5 | -0.34 | -0.28 | -0.09 | 0.09 | -0.04 | 0.11 | 1.87 | 1.75 | 1.71 | 0.01 | 0.03 | 0.02 | 0.882 | 1.007 | 209.22 | 22.6 |
| 21.0 | -0.41 | -0.28 | -0.18 | 0.04 | -0.09 | 0.05 | 1.59 | 1.53 | 1.58 | 0.04 | -0.08 | 0.04 | 0.807 | 0.970 | 206.51 | 23.4 |
| 21.5 | -0.38 | -0.23 | -0.23 | 0.02 | 0.00 | 0.07 | 1.32 | 1.34 | 1.42 | 0.04 | -0.05 | 0.05 | 0.745 | 0.914 | 199.14 | 23.3 |
| 22.0 | -0.32 | -0.19 | -0.16 | 0.00 | 0.03 | 0.01 | 1.19 | 1.23 | 1.27 | 0.02 | -0.03 | 0.03 | 0.717 | 0.858 | 191.39 | 22.2 |
| 22.5 | -0.19 | -0.18 | -0.17 | -0.01 | 0.02 | 0.01 | 1.10 | 1.13 | 1.19 | 0.02 | -0.05 | 0.03 | 0.698 | 0.817 | 186.22 | 21.4 |
| 23.0 | -0.13 | -0.11 | -0.16 | -0.01 | 0.01 | 0.03 | 1.01 | 1.05 | 1.04 | -0.02 | 0.02 | 0.00 | 0.674 | 0.768 | 179.02 | 20.5 |
| 23.5 | -0.05 | -0.11 | -0.09 | 0.02 | -0.01 | 0.02 | 0.92 | 0.91 | 0.94 | 0.00 | -0.01 | 0.02 | 0.650 | 0.711 | 169.24 | 19.5 |
| 24.0 | -0.04 | -0.05 | -0.04 | 0.04 | -0.02 | 0.00 | 0.90 | 0.87 | 0.88 | 0.00 | -0.02 | 0.04 | 0.649 | 0.682 | 165.85 | 18.5 |
| 24.5 | -0.07 | -0.01 | -0.02 | 0.03 | 0.01 | -0.02 | 0.83 | 0.82 | 0.86 | 0.01 | -0.03 | 0.06 | 0.633 | 0.659 | 163.52 | 18.3 |
| 25.0 | -0.01 | -0.01 | 0.03 | 0.03 | 0.02 | -0.03 | 0.80 | 0.80 | 0.82 | 0.04 | -0.01 | 0.04 | 0.638 | 0.634 | 160.70 | 17.3 |

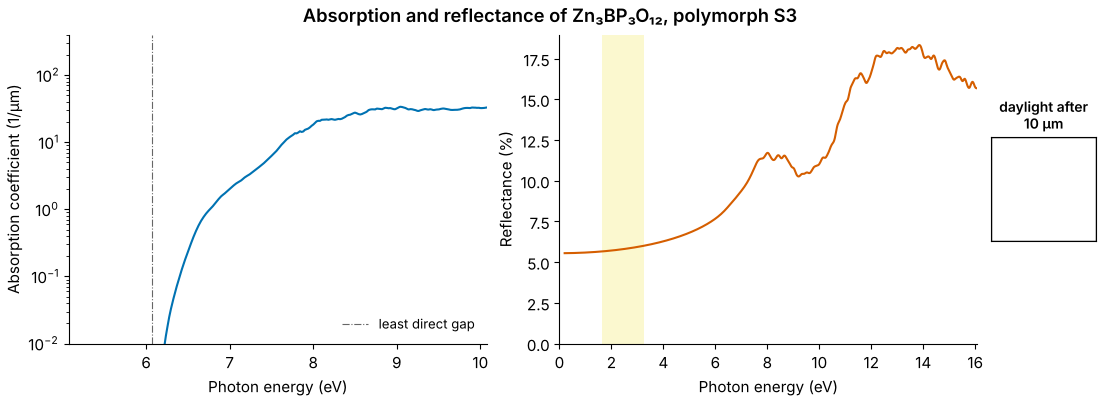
The absorption coefficient of the mean permittivity (left), and the reflectance face on as a mean over polarisations, smoothed by 0.05 eV (middle), moved up by 1.42 eV to HSE06's gap. Yellow marks the visible range. The square is the colour of daylight after 10 µm of the crystal, with no loss to reflection.

Daylight that has passed 10 µm of the crystal has the CIELAB coordinates L* 100, a* 0, b* 0, which is colourless. With no shift it has L* 100, a* 0, b* 0, which is colourless. Daylight and the eye are the CIE's standards, D65 and the observer of 1931.

These are the most prominent peaks of the mean ε₂ between bands below 16 eV, after smoothing by 0.1 eV. The shares are those of the transitions within 0.25 eV of each, by the shells on which they start and end.

| Energy (eV) | ε₂ | Largest shares |
| --- | --- | --- |
| 12.98 | 3.49 | O p → O p 25%, O p → Zn p 10% and O p → P p 9% |

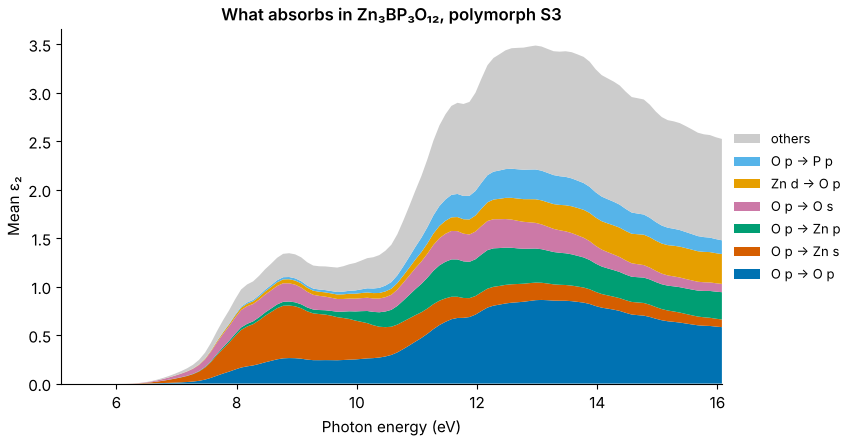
The mean ε₂, moved up by 1.42 eV to HSE06's gap, smoothed by 0.1 eV and split by the shells on which its transitions start and end. The shares are those at the coarser mesh's points, by the states' weights in the atoms' spheres.

#### Energy loss and films

A fast electron loses energy in proportion to −Im(1/ε), which peaks at a plasmon, where ε₁ passes through zero. A peak at which ε₁ stays far from zero comes from transitions between bands, and the main plasmon can lie above the range shown. Local fields, which are left out, move such peaks, and transitions above 30 eV count here only by their static part. The curve is highest near the end of its range, and isn't reliable there, since local fields can damp such a rise strongly and the calculated bands are running out.

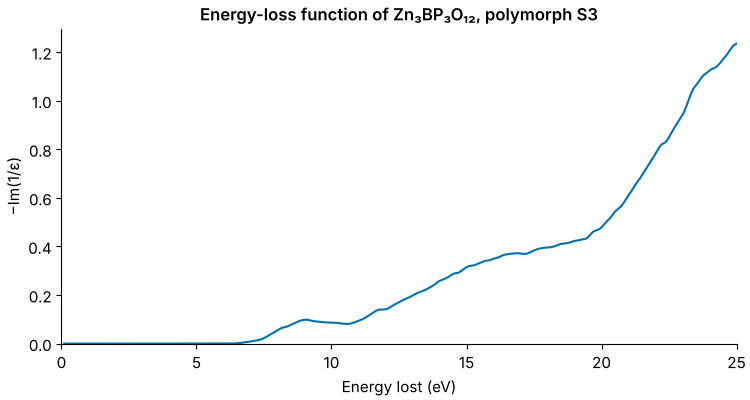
The loss function of the mean permittivity, as fast electrons would see it at small angles, moved up by 1.42 eV to HSE06's gap, smoothed by 0.1 eV.

A free-standing film of thickness d passes the share |(1 − r²) e^(iδ) / (1 − r² e^(2iδ))|² of the light, with r = (√ε − 1)/(√ε + 1) and δ = 2π √ε d/λ. The table gives it in %, for the mean permittivity.

| Wavelength (nm) | 50 nm | 200 nm | 1000 nm |
| --- | --- | --- | --- |
| 193 | 97.8 | 81.4 | 73.2 |
| 248 | 82.2 | 86.6 | 87.1 |
| 355 | 78.6 | 95.5 | 83.3 |
| 405 | 80.2 | 81.3 | 96.2 |
| 486 | 83.4 | 82.9 | 87.3 |
| 589 | 86.9 | 97.3 | 79.7 |
| 656 | 88.8 | 100.0 | 99.6 |
| 1064 | 94.9 | 81.8 | 99.5 |
| 1550 | 97.5 | 81.0 | 98.2 |
| 2500 | 99.0 | 88.4 | 86.3 |

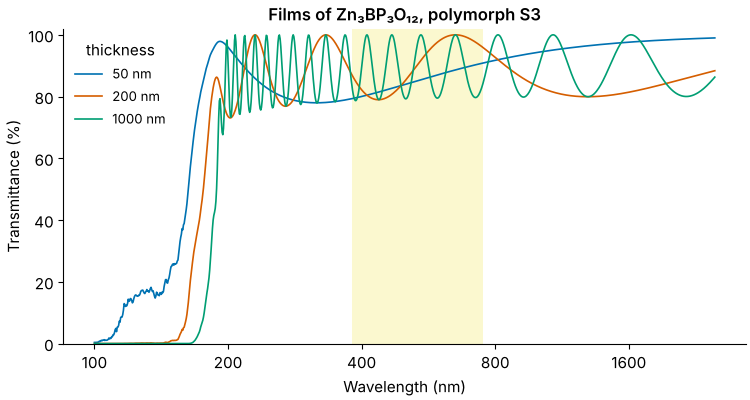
The transmittance of free-standing films of fine grains, with their interference fringes, moved up by 1.42 eV to HSE06's gap. Yellow marks the visible range.

#### Refractive index

Under the gap the principal indices are the roots of the tensor's eigenvalues, and the birefringence is the greatest less the least. The lattice's part, which lowers the index in the infrared, is left out.

| Wavelength (nm) | Least | Middle | Greatest | Mean | Birefringence |
| --- | --- | --- | --- | --- | --- |
| 248 | 1.690 | 1.713 | 1.715 | 1.706 | 0.026 |
| 355 | 1.640 | 1.662 | 1.663 | 1.655 | 0.022 |
| 405 | 1.631 | 1.652 | 1.653 | 1.645 | 0.022 |
| 486 | 1.622 | 1.643 | 1.644 | 1.636 | 0.022 |
| 589 | 1.616 | 1.636 | 1.637 | 1.630 | 0.021 |
| 656 | 1.613 | 1.633 | 1.635 | 1.627 | 0.021 |
| 1064 | 1.607 | 1.626 | 1.628 | 1.620 | 0.021 |
| 1550 | 1.605 | 1.624 | 1.626 | 1.618 | 0.021 |
| 2500 | 1.604 | 1.623 | 1.625 | 1.617 | 0.021 |
| 5000 | 1.603 | 1.622 | 1.624 | 1.617 | 0.021 |

The Abbe number is (n₅₈₉ − 1)/(n₄₈₆ − n₆₅₆) = 0.6297/0.00911 = 69. Infrared phonons and excitons, which are missing, would both lower it.

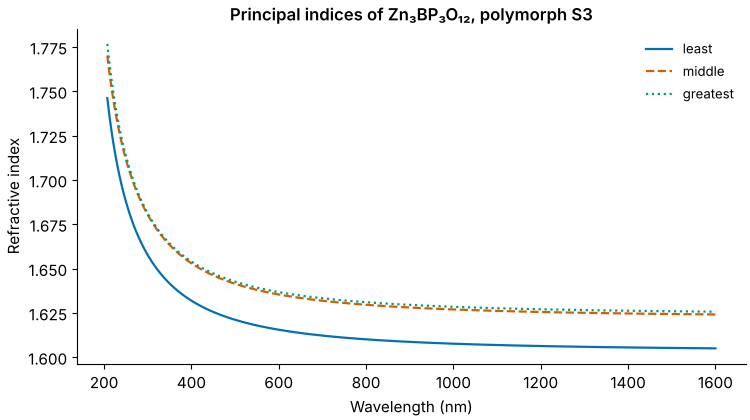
The three principal refractive indices where the crystal doesn't absorb by direct transitions, moved up by 1.42 eV to HSE06's gap. The lattice's part is left out.

Up to 4.56 eV the mean permittivity fits Sellmeier's form n² = 1.5670 + 1.0462 λ²/(λ² − 0.01358), with λ in µm, and misses by 6.8e-05 as a root mean square. From it come the group index, n − λ dn/dλ, and the dispersion of the group velocity, λ³/(2πc²) d²n/dλ². The lattice's part, which turns the dispersion negative in the infrared, is left out.

| Wavelength (nm) | Index | Group index | Dispersion (fs²/mm) |
| --- | --- | --- | --- |
| 355 | 1.655 | 1.741 | 184 |
| 405 | 1.645 | 1.708 | 149 |
| 486 | 1.636 | 1.678 | 115 |
| 589 | 1.630 | 1.657 | 89 |
| 656 | 1.627 | 1.649 | 78 |
| 1064 | 1.620 | 1.628 | 45 |
| 1550 | 1.618 | 1.622 | 31 |
| 2500 | 1.617 | 1.619 | 19 |

#### Excitons

The gap is indirect, so this is the exciton between the two band edges, and not the one that light makes directly. The band structure's run gave the edges' curvatures along x, y and z, as inverse masses in units of the free electron's: 0.273, 0.016, 0.021 for holes and 2.026, 2.089, 2.142 for electrons. Their means are 0.103 and 2.086, so the reduced mass is μ = 1/(0.103 + 2.086) = 0.457. With the electronic permittivity ε = 2.61, the hydrogen model binds an exciton by 13.606 eV × μ/ε² = 910 meV, at a radius of 0.529 Å × ε/μ = 3.0 Å. That radius is under 8 Å, the least at which the model is trusted here, so the number only says that the exciton is tightly bound.

#### Error bars

Each value was found again from the coarser mesh's spectrum, and with the gap raised by its own error bar. Its error bar is the root of the sum of the two changes' squares. That covers the sampling of the Brillouin zone alone, and not along a₂ and a₃, where both meshes have the same count. The last column has each value with r²SCAN+rVV10's own gap, and so shows how much it hangs on the functional. Neither covers excitons, local fields or the lattice's motion.

|  | Finer mesh | Coarser mesh | Gap raised by its error bar | ± | With no shift |
| --- | --- | --- | --- | --- | --- |
| Mean electronic permittivity after the shift | 2.613 | 2.615 | 2.612 | 0.002 | 2.801 |
| Least principal permittivity | 2.571 | 2.573 | 2.569 | 0.002 | 2.751 |
| Greatest principal permittivity | 2.637 | 2.639 | 2.636 | 0.002 | 2.828 |
| Mean index at 589 nm | 1.6297 | 1.6303 | 1.6292 | 0.0007 | 1.6929 |
| Birefringence at 589 nm without local fields | 0.0212 | 0.0211 | 0.0212 | 0.0001 | 0.0240 |
| Abbe number | 69.1 | 69.4 | 69.3 | 0.3 | 50.5 |
| Energy at which absorption first reaches 1 per µm (eV) | 6.763 | 6.854 | 6.773 | 0.091 | 5.412 |
| Absorption 0.5 eV above the least direct gap (1/µm) | 0.41 | 0.26 | 0.42 | 0.16 | 0.32 |
| Absorption 1 eV above the least direct gap (1/µm) | 2.42 | 1.97 | 2.42 | 0.45 | 1.91 |
| Reflectance at 589 nm (%) | 5.73 | 5.74 | 5.73 | 0.01 | 6.62 |

The error bar of HSE06's gaps is the 0.0109 eV between its two meshes, and covers the mesh alone.

#### Limits

The least gap is 0.24 eV under the least direct one, and absorption between the two, which needs a phonon, is left out.

The shift rests on HSE06. Another hybrid can give another gap, which the error bars don't cover.

The exciton's radius is too small for the hydrogen model, so its binding is only a rough size.

Local fields differ between the axes, so they can change the birefringence by far more than its error bar here. A self-consistent response to a field includes them, and this spectrum doesn't.



Further known sources of error: the limited number of empty bands.

## Carrier masses of Zn3BP3O12 (S3)

The bands are VASP's, in r²SCAN, with a Hubbard U where the polymorph has one.

The values are those of state S2, which stands for the polymorph.

### The bands

The cell, in Å, is the one relaxed in r²SCAN+rVV10, with 57 atoms. Tensors below are in its Cartesian frame, directions in square brackets are the nearest short multiples of its vectors, within 8°, and k-points are fractions of its reciprocal vectors.

```
    4.4928    -0.0049     0.0034
   -2.1451    11.9974     0.0448
   -1.9183    -3.3638    11.5808
```

The density was found in r²SCAN without spin–orbit coupling, in VASP, with plane waves to 500 eV on a 6×3×3 mesh. rVV10, which serves the forces, is left out.

VASP printed these iterations, with the energy, its change and the residuals:

```
       N       E                     dE             d eps       ncg     rms          rms(c)
DAV:   1    -0.525537770329E+03   -0.52554E+03   -0.12814E+01 23112   0.254E+01    0.427E+00
DAV:   2    -0.525257102463E+03    0.28067E+00   -0.16858E+00 20824   0.246E+01    0.260E+00
DAV:   3    -0.525266054992E+03   -0.89525E-02   -0.36097E-01 25032   0.555E+00    0.168E+00
DAV:   4    -0.525266827697E+03   -0.77271E-03   -0.35506E-02 22384   0.397E+00    0.472E-01
DAV:   5    -0.525266671173E+03    0.15652E-03   -0.84034E-03 22624   0.173E+00    0.743E-02
DAV:   6    -0.525266886581E+03   -0.21541E-03   -0.25939E-03 16576   0.484E-01    0.517E-02
DAV:   7    -0.525266910256E+03   -0.23675E-04   -0.59002E-04 14264   0.683E-01    0.215E-02
DAV:   8    -0.525266892519E+03    0.17737E-04   -0.11301E-04 10400   0.283E-01    0.465E-03
DAV:   9    -0.525266895528E+03   -0.30081E-05   -0.47849E-05 10056   0.877E-02
   1 F= -.52526690E+03 E0= -.52526690E+03  d E =-.206442E-20
```

Transport needs the bands' slopes within a few kT of each edge, which a uniform mesh smooths over where a valley is narrow. So the levels were found on a 10×4×4 mesh, and its spacing was then halved, up to three times, wherever a band bends sharply near an edge. That gave 167 distinct k-points, 84 of them on the uniform mesh. 22 valence and 3 conduction bands come within 1.2 eV of the edges, and BoltzTraP2 fitted each by a Fourier series that reaches 86 Å in real space. The density, the levels and the fit took 8309 s on 16 CPUs (AMD EPYC).

These are the levels in eV that VASP returned at the 160 k-points that come nearest to either edge, with the nearest first. V1 is the highest valence level and C1 the lowest conduction level.

| k | V3 | V2 | V1 | C1 | C2 | C3 |
| --- | --- | --- | --- | --- | --- | --- |
| (0.5, 0.5, 0.5) | 2.7335 | 2.8006 | 2.8636 | 9.1501 | 9.1993 | 9.2909 |
| (0, 0, 0) | 2.5323 | 2.6083 | 2.6287 | 7.3368 | 8.8970 | 8.9224 |
| (0.5, 0.5, 0.25) | 2.7410 | 2.8024 | 2.8630 | 9.1132 | 9.2004 | 9.2803 |
| (0.5, 0.5, 0) | 2.7468 | 2.8043 | 2.8625 | 9.0919 | 9.1936 | 9.2488 |
| (0.5, 0.25, 0.5) | 2.7320 | 2.8044 | 2.8610 | 9.1100 | 9.1629 | 9.2707 |
| (0.5, 0.25, 0.25) | 2.7382 | 2.8063 | 2.8605 | 9.0870 | 9.1514 | 9.2554 |
| (0.5, 0, 0.5) | 2.7299 | 2.8080 | 2.8587 | 9.0847 | 9.1181 | 9.2480 |
| (0.5, 0.25, −0.25) | 2.7378 | 2.8049 | 2.8583 | 9.1474 | 9.2086 | 9.2758 |
| (0.5, 0.25, 0) | 2.7431 | 2.8065 | 2.8580 | 9.1133 | 9.2002 | 9.2716 |
| (0.5, 0, 0.25) | 2.7342 | 2.8083 | 2.8563 | 9.1113 | 9.1602 | 9.2626 |
| (0.5, 0, 0) | 2.7374 | 2.8085 | 2.8542 | 9.1457 | 9.2184 | 9.2580 |
| (0.4, −0.25, −0.25) | 2.7151 | 2.7744 | 2.8437 | 8.9519 | 9.1262 | 9.1544 |
| (0.4, −0.25, 0.5) | 2.7072 | 2.7737 | 2.8433 | 8.9964 | 9.1420 | 9.1731 |
| (0.4, −0.25, 0) | 2.7228 | 2.7762 | 2.8404 | 8.9716 | 9.1267 | 9.1719 |
| (0.4, 0.5, 0.5) | 2.7090 | 2.7748 | 2.8403 | 9.0325 | 9.1373 | 9.2248 |
| (0.4, 0.5, −0.25) | 2.7147 | 2.7754 | 2.8400 | 8.9996 | 9.1259 | 9.2289 |
| (0.4, −0.25, 0.25) | 2.7160 | 2.7755 | 2.8399 | 9.0292 | 9.1255 | 9.1964 |
| (0.4, 0, 0.5) | 2.7021 | 2.7786 | 2.8396 | 8.9882 | 9.0851 | 9.1665 |
| (0.4, 0, −0.25) | 2.7067 | 2.7780 | 2.8390 | 8.9489 | 9.1066 | 9.1877 |
| (0.4, 0.5, 0) | 2.7237 | 2.7781 | 2.8382 | 9.0154 | 9.1033 | 9.1927 |
| (0.4, 0.5, 0.25) | 2.7187 | 2.7776 | 2.8382 | 9.0628 | 9.1083 | 9.1760 |
| (0.4, 0.25, 0.5) | 2.7044 | 2.7797 | 2.8363 | 9.0226 | 9.0886 | 9.2009 |
| (0.4, 0, 0.25) | 2.7072 | 2.7811 | 2.8353 | 9.0034 | 9.1385 | 9.1915 |
| (0.4, 0.25, −0.25) | 2.7060 | 2.7792 | 2.8350 | 8.9896 | 9.1306 | 9.2477 |
| (0.4, 0, 0) | 2.7106 | 2.7807 | 2.8347 | 8.9674 | 9.1506 | 9.2186 |
| (0.4, 0.25, 0.25) | 2.7111 | 2.7832 | 2.8332 | 9.0265 | 9.1297 | 9.1697 |
| (0.4, 0.25, 0) | 2.7126 | 2.7826 | 2.8321 | 8.9985 | 9.1556 | 9.2297 |
| (0, 0, 0.125) | 2.5288 | 2.6055 | 2.6251 | 7.3737 | 8.7121 | 8.8697 |
| (0, 0.125, 0) | 2.5291 | 2.6015 | 2.6246 | 7.3746 | 8.7140 | 8.8813 |
| (0.05, 0, 0) | 2.5373 | 2.6062 | 2.6354 | 7.3770 | 8.8950 | 8.9184 |
| (0, 0.125, −0.125) | 2.5304 | 2.6017 | 2.6221 | 7.3864 | 8.7199 | 8.9032 |
| (0.05, −0.125, 0) | 2.5353 | 2.6044 | 2.6337 | 7.3965 | 8.7814 | 8.9249 |
| (0.05, 0, −0.125) | 2.5356 | 2.6071 | 2.6298 | 7.3972 | 8.7791 | 8.9167 |
| (0.3, −0.25, 0.5) | 2.6513 | 2.7060 | 2.7816 | 8.5997 | 8.8804 | 9.0822 |
| (0.3, −0.25, −0.25) | 2.6642 | 2.7068 | 2.7809 | 8.4530 | 9.0496 | 9.1278 |
| (0.3, −0.25, 0.25) | 2.6600 | 2.7081 | 2.7808 | 8.5594 | 8.9271 | 9.1021 |
| (0.3, −0.25, 0) | 2.6720 | 2.7091 | 2.7800 | 8.4330 | 9.0825 | 9.1447 |
| (0.3, 0, 0.5) | 2.6413 | 2.7062 | 2.7790 | 8.5459 | 8.9220 | 9.1736 |
| (0.3, 0, −0.25) | 2.6522 | 2.7071 | 2.7778 | 8.4272 | 9.0857 | 9.2062 |
| (0.3, 0, 0.25) | 2.6439 | 2.7101 | 2.7772 | 8.6000 | 8.8632 | 9.1360 |
| (0.05, −0.125, 0.125) | 2.5348 | 2.6018 | 2.6327 | 7.4242 | 8.7252 | 8.8999 |
| (0.3, 0, 0) | 2.6535 | 2.7116 | 2.7760 | 8.4538 | 9.0641 | 9.1516 |
| (0.3, 0.5, 0.5) | 2.6419 | 2.7102 | 2.7755 | 8.7154 | 8.8775 | 8.9852 |
| (0.3, 0.5, 0.25) | 2.6529 | 2.7129 | 2.7747 | 8.6540 | 8.9006 | 9.0538 |
| (0.3, 0.5, −0.25) | 2.6475 | 2.7120 | 2.7745 | 8.6047 | 8.8642 | 9.1209 |
| (0.3, 0.5, 0) | 2.6585 | 2.7149 | 2.7736 | 8.5639 | 8.9137 | 9.1148 |
| (0.3, 0.25, 0.5) | 2.6283 | 2.7106 | 2.7734 | 8.6171 | 8.9860 | 9.0513 |
| (0.05, 0.125, −0.125) | 2.5363 | 2.5996 | 2.6236 | 7.4271 | 8.7213 | 8.9281 |
| (0.3, 0.25, −0.25) | 2.6302 | 2.7124 | 2.7716 | 8.5479 | 8.9444 | 9.1751 |
| (0.3, 0.25, 0.25) | 2.6344 | 2.7149 | 2.7712 | 8.7178 | 8.8636 | 8.9962 |
| (0.05, 0, 0.125) | 2.5324 | 2.6015 | 2.6329 | 7.4293 | 8.6765 | 8.8462 |
| (0.3, 0.25, 0) | 2.6358 | 2.7169 | 2.7695 | 8.6020 | 8.8905 | 9.0996 |
| (0.05, 0.125, 0) | 2.5337 | 2.5961 | 2.6281 | 7.4317 | 8.6774 | 8.8611 |
| (0, 0.125, 0.125) | 2.5218 | 2.5965 | 2.6199 | 7.4351 | 8.6304 | 8.6751 |
| (0.05, −0.125, −0.125) | 2.5297 | 2.6027 | 2.6271 | 7.4408 | 8.7002 | 8.7465 |
| (0, 0.125, −0.25) | 2.5250 | 2.5966 | 2.6138 | 7.4690 | 8.5314 | 8.8081 |
| (0, 0.25, −0.125) | 2.5271 | 2.5859 | 2.6120 | 7.4718 | 8.5294 | 8.8324 |
| (0, 0, 0.25) | 2.5205 | 2.5986 | 2.6158 | 7.4800 | 8.4458 | 8.8142 |
| (0, 0.25, 0) | 2.5213 | 2.5831 | 2.6138 | 7.4836 | 8.4516 | 8.8193 |
| (0.05, 0, −0.25) | 2.5287 | 2.6035 | 2.6188 | 7.4873 | 8.5249 | 8.8601 |
| (0.05, −0.25, 0) | 2.5273 | 2.5914 | 2.6240 | 7.4880 | 8.5332 | 8.8543 |
| (0.05, −0.25, 0.125) | 2.5316 | 2.5913 | 2.6239 | 7.4916 | 8.5967 | 8.8476 |
| (0.05, 0.125, −0.25) | 2.5327 | 2.5988 | 2.6132 | 7.4929 | 8.5973 | 8.8389 |
| (0.1, 0, 0) | 2.5527 | 2.6074 | 2.6500 | 7.4938 | 8.8986 | 8.9292 |
| (0.1, −0.125, 0) | 2.5515 | 2.6108 | 2.6508 | 7.4956 | 8.8647 | 8.9889 |
| (0.1, 0, −0.125) | 2.5525 | 2.6113 | 2.6436 | 7.4975 | 8.8683 | 8.9680 |
| (0.2, −0.25, 0) | 2.6047 | 2.6470 | 2.7020 | 7.9172 | 8.9124 | 9.0658 |
| (0.2, −0.25, 0.25) | 2.5949 | 2.6386 | 2.7020 | 8.0486 | 8.7122 | 8.9202 |
| (0.2, 0, 0) | 2.6057 | 2.6358 | 2.7010 | 7.9085 | 8.9597 | 9.0225 |
| (0.2, 0, 0.25) | 2.5919 | 2.6281 | 2.7001 | 8.1009 | 8.5776 | 8.9533 |
| (0.2, −0.25, 0.5) | 2.5867 | 2.6344 | 2.6957 | 8.2192 | 8.4841 | 8.8236 |
| (0.2, −0.25, −0.25) | 2.5969 | 2.6433 | 2.6952 | 8.0006 | 8.7981 | 8.8729 |
| (0.05, 0.125, 0.125) | 2.5260 | 2.5902 | 2.6247 | 7.5057 | 8.5954 | 8.6443 |
| (0.2, 0, 0.5) | 2.5963 | 2.6241 | 2.6939 | 8.1262 | 8.5362 | 9.0129 |
| (0.2, 0, −0.25) | 2.6080 | 2.6355 | 2.6933 | 7.9192 | 8.9233 | 9.0775 |
| (0.2, 0.5, 0.25) | 2.5744 | 2.6351 | 2.6902 | 8.1999 | 8.5916 | 8.8757 |
| (0.2, 0.5, 0) | 2.5748 | 2.6405 | 2.6899 | 8.1325 | 8.5422 | 8.9502 |
| (0.2, 0.25, 0.25) | 2.5603 | 2.6274 | 2.6884 | 8.3002 | 8.5277 | 8.6775 |
| (0.2, 0.25, 0) | 2.5646 | 2.6333 | 2.6882 | 8.1083 | 8.5888 | 8.9308 |
| (0.2, 0.5, 0.5) | 2.5608 | 2.6323 | 2.6859 | 8.3593 | 8.4613 | 8.7475 |
| (0.2, 0.5, −0.25) | 2.5616 | 2.6371 | 2.6856 | 8.2303 | 8.4673 | 8.8697 |
| (0.2, 0.25, 0.5) | 2.5664 | 2.6239 | 2.6844 | 8.1892 | 8.6286 | 8.8831 |
| (0.2, 0.25, −0.25) | 2.5714 | 2.6303 | 2.6837 | 8.0540 | 8.7099 | 9.0135 |
| (0.05, −0.125, 0.25) | 2.5284 | 2.5963 | 2.6241 | 7.5204 | 8.4983 | 8.8113 |
| (0.1, −0.125, −0.125) | 2.5479 | 2.6124 | 2.6433 | 7.5227 | 8.7970 | 8.8509 |
| (0.15, −0.125, 0.125) | 2.5737 | 2.6186 | 2.6739 | 7.7148 | 8.7814 | 8.9667 |
| (0.15, −0.125, 0) | 2.5770 | 2.6244 | 2.6736 | 7.6626 | 8.9411 | 9.0532 |
| (0.05, 0.25, −0.125) | 2.5341 | 2.5811 | 2.6116 | 7.5270 | 8.4942 | 8.8550 |
| (0, 0.25, −0.25) | 2.5266 | 2.5841 | 2.6043 | 7.5289 | 8.5188 | 8.7855 |
| (0.15, 0, 0) | 2.5778 | 2.6163 | 2.6710 | 7.6761 | 8.9201 | 8.9651 |
| (0.15, −0.25, 0) | 2.5711 | 2.6235 | 2.6686 | 7.7139 | 8.7834 | 8.9830 |
| (0.15, −0.125, −0.125) | 2.5752 | 2.6278 | 2.6670 | 7.6734 | 8.9060 | 8.9755 |
| (0.15, 0, −0.125) | 2.5786 | 2.6216 | 2.6651 | 7.6650 | 8.9605 | 9.0193 |
| (0.1, −0.125, 0.125) | 2.5494 | 2.6064 | 2.6501 | 7.5371 | 8.7427 | 8.9212 |
| (0.15, −0.25, −0.125) | 2.5669 | 2.6243 | 2.6625 | 7.7449 | 8.7217 | 8.8898 |
| (0.15, −0.375, 0.125) | 2.5616 | 2.6128 | 2.6608 | 7.8351 | 8.6251 | 8.8584 |
| (0.15, −0.375, 0) | 2.5585 | 2.6153 | 2.6596 | 7.8242 | 8.5606 | 8.9151 |
| (0.15, −0.125, −0.25) | 2.5706 | 2.6255 | 2.6586 | 7.7456 | 8.7098 | 8.9076 |
| (0.1, 0.125, −0.125) | 2.5532 | 2.5996 | 2.6355 | 7.5422 | 8.7378 | 8.9742 |
| (0.15, 0, −0.25) | 2.5758 | 2.6221 | 2.6563 | 7.7166 | 8.7777 | 9.0097 |
| (0.05, 0, 0.25) | 2.5242 | 2.5954 | 2.6233 | 7.5471 | 8.4100 | 8.7998 |
| (0.15, 0, −0.375) | 2.5715 | 2.6142 | 2.6520 | 7.8242 | 8.5507 | 8.9627 |
| (0.05, −0.125, −0.25) | 2.5218 | 2.5972 | 2.6160 | 7.5511 | 8.4538 | 8.6873 |
| (0.1, 0, 0.125) | 2.5473 | 2.6018 | 2.6481 | 7.5582 | 8.6769 | 8.8542 |
| (0.05, −0.25, −0.125) | 2.5194 | 2.5879 | 2.6173 | 7.5524 | 8.4634 | 8.6788 |
| (0.05, 0.25, 0) | 2.5276 | 2.5761 | 2.6155 | 7.5535 | 8.4138 | 8.8081 |
| (0.1, −0.25, 0.125) | 2.5465 | 2.6017 | 2.6433 | 7.5851 | 8.6820 | 8.9019 |
| (0.1, −0.25, 0) | 2.5445 | 2.6041 | 2.6429 | 7.5670 | 8.6490 | 8.9097 |
| (0.1, 0.125, 0) | 2.5499 | 2.5940 | 2.6408 | 7.5616 | 8.6784 | 8.8676 |
| (0, 0.125, 0.25) | 2.5140 | 2.5895 | 2.6099 | 7.5597 | 8.3789 | 8.6241 |
| (0.1, 0, 0.25) | 2.5403 | 2.5964 | 2.6399 | 7.6821 | 8.4210 | 8.8195 |
| (0, 0.25, 0.125) | 2.5133 | 2.5777 | 2.6087 | 7.5625 | 8.3872 | 8.6153 |
| (0.05, −0.25, 0.25) | 2.5295 | 2.5878 | 2.6166 | 7.5630 | 8.5325 | 8.7642 |
| (0.1, −0.25, 0.25) | 2.5427 | 2.5974 | 2.6367 | 7.6675 | 8.5685 | 8.7793 |
| (0.1, −0.25, −0.125) | 2.5381 | 2.6033 | 2.6356 | 7.6149 | 8.5792 | 8.7742 |
| (0.05, 0.25, −0.25) | 2.5348 | 2.5834 | 2.6016 | 7.5676 | 8.5271 | 8.8064 |
| (0.1, 0, −0.25) | 2.5476 | 2.6117 | 2.6315 | 7.5686 | 8.6393 | 8.9305 |
| (0.1, −0.125, −0.25) | 2.5415 | 2.6098 | 2.6317 | 7.6148 | 8.5680 | 8.7855 |
| (0.1, −0.375, 0.125) | 2.5382 | 2.5893 | 2.6316 | 7.6970 | 8.4865 | 8.7747 |
| (0.1, −0.375, 0) | 2.5321 | 2.5902 | 2.6310 | 7.6992 | 8.4004 | 8.8494 |
| (0.1, 0.25, 0) | 2.5430 | 2.5758 | 2.6286 | 7.6902 | 8.4245 | 8.8235 |
| (0.1, −0.25, −0.25) | 2.5316 | 2.5988 | 2.6256 | 7.7222 | 8.5052 | 8.5725 |
| (0.1, 0.125, −0.25) | 2.5512 | 2.6024 | 2.6243 | 7.5894 | 8.6854 | 8.8956 |
| (0.1, 0, 0.5) | 2.5373 | 2.5965 | 2.6229 | 7.8504 | 8.1789 | 8.8326 |
| (0.1, 0, −0.375) | 2.5414 | 2.6057 | 2.6225 | 7.6975 | 8.3915 | 8.8749 |
| (0.1, 0.5, 0) | 2.5204 | 2.5759 | 2.6216 | 7.8613 | 8.1798 | 8.8140 |
| (0.1, 0.25, 0.25) | 2.5386 | 2.5676 | 2.6204 | 7.9204 | 8.3326 | 8.4374 |
| (0.1, −0.25, 0.5) | 2.5307 | 2.5904 | 2.6190 | 7.9351 | 8.2103 | 8.5781 |
| (0.1, 0.5, 0.25) | 2.5350 | 2.5730 | 2.6161 | 7.8955 | 8.3331 | 8.5860 |
| (0.1, 0.125, −0.375) | 2.5462 | 2.5985 | 2.6153 | 7.6975 | 8.4837 | 8.8016 |
| (0.1, 0.25, −0.25) | 2.5528 | 2.5835 | 2.6141 | 7.6751 | 8.5596 | 8.8446 |
| (0.05, −0.125, 0.375) | 2.5207 | 2.5907 | 2.6119 | 7.6704 | 8.2505 | 8.7386 |
| (0.05, 0, 0.375) | 2.5183 | 2.5909 | 2.6115 | 7.7089 | 8.1624 | 8.7780 |
| (0.05, −0.375, 0) | 2.5171 | 2.5716 | 2.6111 | 7.6391 | 8.2719 | 8.8035 |
| (0.05, −0.375, 0.125) | 2.5252 | 2.5730 | 2.6107 | 7.6232 | 8.3664 | 8.7322 |
| (0.1, 0.5, −0.25) | 2.5216 | 2.5734 | 2.6086 | 7.9556 | 8.1874 | 8.6079 |
| (0.05, 0, −0.375) | 2.5209 | 2.5966 | 2.6083 | 7.6340 | 8.2662 | 8.8109 |
| (0.1, 0.25, 0.5) | 2.5480 | 2.5732 | 2.6062 | 7.8907 | 8.3430 | 8.5982 |
| (0.05, −0.125, −0.375) | 2.5165 | 2.5908 | 2.6062 | 7.7081 | 8.2042 | 8.6720 |
| (0, 0, 0.375) | 2.5129 | 2.5914 | 2.6050 | 7.6384 | 8.1869 | 8.7777 |
| (0.05, 0, 0.5) | 2.5170 | 2.5912 | 2.6049 | 7.7841 | 8.0682 | 8.7823 |
| (0.05, 0.375, 0) | 2.5209 | 2.5564 | 2.6045 | 7.7218 | 8.1612 | 8.7797 |
| (0.05, −0.375, 0.25) | 2.5285 | 2.5720 | 2.6040 | 7.6706 | 8.4068 | 8.6751 |
| (0.05, −0.125, 0.5) | 2.5162 | 2.5882 | 2.6040 | 7.8071 | 8.0769 | 8.6901 |
| (0, 0.125, −0.375) | 2.5168 | 2.5892 | 2.6030 | 7.6110 | 8.2838 | 8.7206 |
| (0.05, 0.125, −0.375) | 2.5255 | 2.5933 | 2.6025 | 7.6201 | 8.3648 | 8.7416 |
| (0.05, 0.5, 0) | 2.5135 | 2.5555 | 2.6025 | 7.8006 | 8.0633 | 8.7783 |
| (0.1, 0.5, 0.5) | 2.5351 | 2.5691 | 2.6022 | 8.0877 | 8.1505 | 8.6105 |
| (0.05, 0.375, 0.125) | 2.5197 | 2.5538 | 2.6016 | 7.8087 | 8.1276 | 8.5984 |
| (0, 0.375, 0) | 2.5146 | 2.5600 | 2.6015 | 7.6477 | 8.1889 | 8.7797 |
| (0, 0, 0.5) | 2.5101 | 2.5885 | 2.5999 | 7.7632 | 8.0284 | 8.7653 |
| (0, 0.125, 0.375) | 2.5105 | 2.5844 | 2.5995 | 7.7227 | 8.1362 | 8.6220 |
| (0, 0.375, −0.125) | 2.5230 | 2.5631 | 2.5993 | 7.6187 | 8.2818 | 8.7302 |
| (0, 0.25, 0.25) | 2.5105 | 2.5726 | 2.5985 | 7.6966 | 8.3271 | 8.4039 |
| (0.05, 0.5, −0.125) | 2.5158 | 2.5549 | 2.5975 | 7.8276 | 8.0651 | 8.7009 |
| (0, 0.375, 0.125) | 2.5111 | 2.5567 | 2.5968 | 7.7326 | 8.1371 | 8.6152 |
| (0, 0.125, 0.5) | 2.5115 | 2.5843 | 2.5962 | 7.7689 | 8.0758 | 8.6557 |
| (0, 0.5, 0) | 2.5127 | 2.5479 | 2.5959 | 7.7826 | 8.0205 | 8.7663 |
| (0, 0.25, −0.375) | 2.5213 | 2.5786 | 2.5937 | 7.6476 | 8.3678 | 8.6120 |
| (0.05, −0.375, 0.375) | 2.5270 | 2.5691 | 2.5932 | 7.7761 | 8.3073 | 8.6386 |

BoltzTraP2 returned 2.8636 eV for the valence band's top and 7.3368 eV for the conduction band's bottom. Their difference is a gap of 4.473 eV, against 4.441 eV in the run that relaxed the cell, which had rVV10 and other settings. A semilocal gap is too narrow, and a hybrid functional widens it by mixing in exact exchange. In separate runs in our DFT code, the dielectric-dependent hybrid of r²SCAN made this state's gap 3.514 eV wider than r²SCAN did, so for transport the two sides were moved that much further apart. That matters only for carriers that heat excites across it, and leaves the masses as they are.

A series can swing between its points, so 40 further k-points beside the edges were calculated and kept out of the fit:

| k | V1 calculated | V1 fitted | C1 calculated | C1 fitted |
| --- | --- | --- | --- | --- |
| (0.003, −0.018, −0.011) | 2.6286 | 2.6286 | 7.3380 | 7.3380 |
| (−0.016, −0.013, 0.028) | 2.6289 | 2.6290 | 7.3419 | 7.3417 |
| (−0.01, 0.048, −0.071) | 2.6279 | 2.6279 | 7.3508 | 7.3500 |
| (−0.041, 0.088, 0.057) | 2.6309 | 2.6309 | 7.3817 | 7.3811 |
| (0.003, −0.018, 0.239) | 2.6171 | 2.6171 | 7.4645 | 7.4649 |
| (−0.016, −0.013, 0.278) | 2.6131 | 2.6132 | 7.5011 | 7.4993 |
| (−0.01, 0.048, 0.179) | 2.6204 | 2.6204 | 7.4263 | 7.4276 |
| (−0.041, 0.088, 0.307) | 2.6109 | 2.6108 | 7.5880 | 7.5859 |
| (0.003, 0.232, −0.011) | 2.6155 | 2.6155 | 7.4626 | 7.4636 |
| (−0.016, 0.237, 0.028) | 2.6164 | 2.6164 | 7.4737 | 7.4743 |
| (−0.01, 0.298, −0.071) | 2.6101 | 2.6100 | 7.5174 | 7.5135 |
| (−0.041, 0.338, 0.057) | 2.6101 | 2.6101 | 7.6130 | 7.6134 |
| (0.003, 0.232, −0.261) | 2.6047 | 2.6047 | 7.5246 | 7.5250 |
| (−0.016, 0.237, −0.222) | 2.6107 | 2.6107 | 7.5025 | 7.5047 |
| (−0.01, 0.298, −0.321) | 2.5953 | 2.5954 | 7.6256 | 7.6160 |
| (−0.041, 0.338, −0.193) | 2.6088 | 2.6088 | 7.5922 | 7.5916 |
| (0.103, −0.018, −0.011) | 2.6514 | 2.6515 | 7.4963 | 7.4961 |
| (0.084, −0.013, 0.028) | 2.6455 | 2.6456 | 7.4541 | 7.4541 |
| (0.09, 0.048, −0.071) | 2.6418 | 2.6418 | 7.4727 | 7.4734 |
| (0.059, 0.088, 0.057) | 2.6325 | 2.6325 | 7.4495 | 7.4489 |
| (−0.497, 0.232, 0.239) | 2.8602 | 2.8602 | 9.0883 | 9.0862 |
| (0.484, 0.237, 0.278) | 2.8588 | 2.8589 | 9.0809 | 9.0898 |
| (0.49, 0.298, 0.179) | 2.8600 | 2.8600 | 9.0859 | 9.0915 |
| (0.459, 0.338, 0.307) | 2.8562 | 2.8564 | 9.0813 | 9.1015 |
| (−0.497, 0.232, 0.489) | 2.8610 | 2.8609 | 9.1061 | 9.1051 |
| (0.484, 0.237, −0.472) | 2.8594 | 2.8595 | 9.1054 | 9.1102 |
| (0.49, 0.298, 0.429) | 2.8613 | 2.8613 | 9.1019 | 9.1078 |
| (0.459, 0.338, −0.443) | 2.8568 | 2.8569 | 9.1144 | 9.1165 |
| (−0.497, 0.482, −0.011) | 2.8625 | 2.8625 | 9.0922 | 9.0924 |
| (0.484, 0.487, 0.028) | 2.8617 | 2.8618 | 9.0912 | 9.0933 |
| (0.49, −0.452, −0.071) | 2.8625 | 2.8624 | 9.0925 | 9.0915 |
| (0.459, −0.412, 0.057) | 2.8584 | 2.8584 | 9.1010 | 9.0976 |
| (−0.497, 0.482, 0.239) | 2.8631 | 2.8631 | 9.1088 | 9.1080 |
| (0.484, 0.487, 0.278) | 2.8623 | 2.8623 | 9.1125 | 9.1179 |
| (0.49, −0.452, 0.179) | 2.8620 | 2.8621 | 9.1098 | 9.1138 |
| (0.459, −0.412, 0.307) | 2.8588 | 2.8587 | 9.1302 | 9.1320 |
| (−0.497, 0.482, 0.489) | 2.8636 | 2.8636 | 9.1494 | 9.1493 |
| (0.484, 0.487, −0.472) | 2.8630 | 2.8630 | 9.1474 | 9.1462 |
| (0.49, −0.452, 0.429) | 2.8632 | 2.8631 | 9.1490 | 9.1476 |
| (0.459, −0.412, −0.443) | 2.8606 | 2.8605 | 9.1277 | 9.1166 |

Over all the bands, weighted by how near each level is to its edge, the root mean square miss is 0.5 meV. The series doesn't overshoot the calculated edges.

### Valleys and band edges

A valley is a minimum of a band's distance from the gap. Minima with a barrier of under 15 meV between them count as one valley, which is placed at a point of symmetry if it holds one, and its depth is that of its lowest point. These lie within 0.3 eV of their edge. Copies are those that symmetry makes, less any that are joined in that way, and more copies or bands hold more carriers at the same energy.

| Carriers | k | Depth (eV) | Copies | Bands |
| --- | --- | --- | --- | --- |
| holes | (0.5, 0.5, 0.5) | 0.000 | 1 | 1 |
| holes | (0.5, 0, 0) | 0.055 | 1 | 1 |
| holes | (0.5, 0.5, 0) | 0.117 | 1 | 1 |
| holes | (0.5, 0, 0) | 0.270 | 1 | 1 |
| electrons | (0, 0, 0) | 0.000 | 1 | 1 |

The highest valence band is 0.30 eV wide among the calculated points, and the lowest conduction band 1.81 eV.

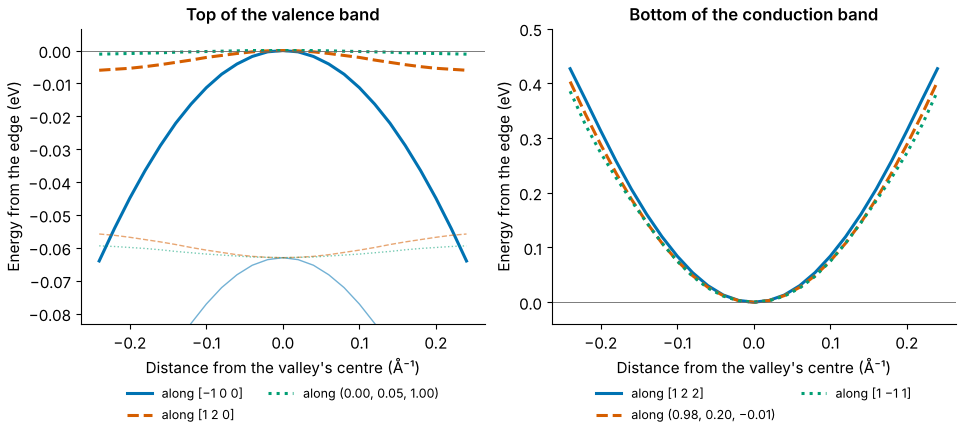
The interpolated bands of Zn3BP3O12 (S3) near each edge, in r²SCAN, along the three principal axes of that side's conductivity. Thick lines are the band at the edge, and thin ones any of the next three that come into view. The two panels have their own scales.

The band at the holes' edge, in eV from that edge, through k = (0.5, 0.5, 0.5):

| Distance (Å⁻¹) | Along [−1 0 0] | Along [1 2 0] | Along (0.00, 0.05, 1.00) |
| --- | --- | --- | --- |
| −0.24 | −0.0640 | −0.0060 | −0.0011 |
| −0.22 | −0.0541 | −0.0057 | −0.0010 |
| −0.20 | −0.0449 | −0.0054 | −0.0009 |
| −0.18 | −0.0365 | −0.0049 | −0.0008 |
| −0.16 | −0.0289 | −0.0043 | −0.0007 |
| −0.14 | −0.0221 | −0.0036 | −0.0005 |
| −0.12 | −0.0163 | −0.0029 | −0.0004 |
| −0.10 | −0.0113 | −0.0021 | −0.0003 |
| −0.08 | −0.0072 | −0.0015 | −0.0002 |
| −0.06 | −0.0041 | −0.0009 | −0.0001 |
| −0.04 | −0.0018 | −0.0004 | 0.0000 |
| −0.02 | −0.0004 | −0.0001 | 0.0000 |
| 0.00 | 0.0000 | 0.0000 | 0.0000 |
| 0.02 | −0.0004 | −0.0001 | 0.0000 |
| 0.04 | −0.0018 | −0.0004 | 0.0000 |
| 0.06 | −0.0041 | −0.0009 | −0.0001 |
| 0.08 | −0.0072 | −0.0015 | −0.0002 |
| 0.10 | −0.0113 | −0.0021 | −0.0003 |
| 0.12 | −0.0163 | −0.0029 | −0.0004 |
| 0.14 | −0.0221 | −0.0036 | −0.0005 |
| 0.16 | −0.0289 | −0.0043 | −0.0007 |
| 0.18 | −0.0365 | −0.0049 | −0.0008 |
| 0.20 | −0.0449 | −0.0054 | −0.0009 |
| 0.22 | −0.0541 | −0.0057 | −0.0010 |
| 0.24 | −0.0640 | −0.0060 | −0.0011 |

Its rise is its mean move away from the gap at ±0.04 Å⁻¹, and a parabola has m/mₑ = 3.81 eV Å² × k² over that rise. These masses are the fitted series' at this one point, and the next section's average over all the warm carriers. A rise that is smaller than the fit's miss of 0.5 meV gives only a rough one.

| Along | Rise (meV) | Mass (mₑ) |
| --- | --- | --- |
| [−1 0 0] | 1.80 | 3.4 |
| [1 2 0] | 0.40 | 15 |
| (0.00, 0.05, 1.00) | 0.00 | flat |

The band at the electrons' edge, in eV from that edge, through k = (0, 0, 0):

| Distance (Å⁻¹) | Along [1 2 2] | Along (0.98, 0.20, −0.01) | Along [1 −1 1] |
| --- | --- | --- | --- |
| −0.24 | 0.4268 | 0.4032 | 0.3856 |
| −0.22 | 0.3705 | 0.3437 | 0.3243 |
| −0.20 | 0.3132 | 0.2879 | 0.2727 |
| −0.18 | 0.2580 | 0.2360 | 0.2275 |
| −0.16 | 0.2068 | 0.1885 | 0.1855 |
| −0.14 | 0.1607 | 0.1457 | 0.1454 |
| −0.12 | 0.1198 | 0.1079 | 0.1081 |
| −0.10 | 0.0842 | 0.0754 | 0.0750 |
| −0.08 | 0.0541 | 0.0485 | 0.0473 |
| −0.06 | 0.0303 | 0.0273 | 0.0259 |
| −0.04 | 0.0132 | 0.0121 | 0.0112 |
| −0.02 | 0.0033 | 0.0030 | 0.0027 |
| 0.00 | 0.0000 | 0.0000 | 0.0000 |
| 0.02 | 0.0033 | 0.0030 | 0.0027 |
| 0.04 | 0.0132 | 0.0121 | 0.0112 |
| 0.06 | 0.0303 | 0.0273 | 0.0259 |
| 0.08 | 0.0541 | 0.0485 | 0.0473 |
| 0.10 | 0.0842 | 0.0754 | 0.0750 |
| 0.12 | 0.1198 | 0.1079 | 0.1081 |
| 0.14 | 0.1607 | 0.1457 | 0.1454 |
| 0.16 | 0.2068 | 0.1885 | 0.1855 |
| 0.18 | 0.2580 | 0.2360 | 0.2275 |
| 0.20 | 0.3132 | 0.2879 | 0.2727 |
| 0.22 | 0.3705 | 0.3437 | 0.3243 |
| 0.24 | 0.4268 | 0.4032 | 0.3856 |

Its rises and masses are found in the same way.

| Along | Rise (meV) | Mass (mₑ) |
| --- | --- | --- |
| [1 2 2] | 13.20 | 0.46 |
| (0.98, 0.20, −0.01) | 12.10 | 0.50 |
| [1 −1 1] | 11.20 | 0.54 |

### Effective masses

The mass that counts for conduction averages over every valley and band that the carriers occupy. With one time τ between collisions, σ = ne²τ/m, so the calculated σ/τ and n give the tensor 1/m without any knowledge of τ.

For holes at 300 K, BoltzTraP2 returned these densities and conductivities, with σ/τ in 10¹⁶ S/(m s):

| Fermi level into the band (eV) | Holes per cm³ | xx | xy | xz | yy | yz | zz |
| --- | --- | --- | --- | --- | --- | --- | --- |
| −0.280 | 1.19×10¹⁶ | 0.0096 | 0.0001 | 0.0000 | 0.0002 | 0.0000 | 0.0000 |
| −0.260 | 2.58×10¹⁶ | 0.0208 | 0.0001 | 0.0000 | 0.0004 | 0.0000 | 0.0001 |
| −0.240 | 5.60×10¹⁶ | 0.0452 | 0.0003 | 0.0000 | 0.0008 | 0.0000 | 0.0002 |
| −0.220 | 1.21×10¹⁷ | 0.0979 | 0.0007 | 0.0001 | 0.0017 | −0.0001 | 0.0005 |
| −0.200 | 2.63×10¹⁷ | 0.2122 | 0.0015 | 0.0002 | 0.0038 | −0.0001 | 0.0011 |
| −0.180 | 5.70×10¹⁷ | 0.4598 | 0.0032 | 0.0004 | 0.0082 | −0.0003 | 0.0023 |
| −0.160 | 1.24×10¹⁸ | 0.9960 | 0.0070 | 0.0010 | 0.0177 | −0.0006 | 0.0050 |
| −0.140 | 2.67×10¹⁸ | 2.1560 | 0.0152 | 0.0021 | 0.0382 | −0.0013 | 0.0107 |
| −0.120 | 5.78×10¹⁸ | 4.6599 | 0.0327 | 0.0045 | 0.0824 | −0.0027 | 0.0231 |
| −0.100 | 1.25×10¹⁹ | 10.0377 | 0.0698 | 0.0096 | 0.1766 | −0.0059 | 0.0496 |
| −0.080 | 2.66×10¹⁹ | 21.4683 | 0.1467 | 0.0202 | 0.3738 | −0.0125 | 0.1051 |
| −0.060 | 5.62×10¹⁹ | 45.2437 | 0.2979 | 0.0411 | 0.7709 | −0.0261 | 0.2170 |

Between those rows, the 1.0×10¹⁷ holes per cm³ of a net doping of 10¹⁷ have this σ/τ, in the same unit:

```
    0.080632     0.000570     0.000078
    0.000570     0.001432    -0.000047
    0.000078    -0.000047     0.000402
```

Dividing by ne²/mₑ = 0.2818, also in that unit, gives 1/m in 1/mₑ:

```
    0.28614     0.00202     0.00028
    0.00202     0.00508    -0.00017
    0.00028    -0.00017     0.00143
```

Its principal masses are 3.5 along [1 0 0], over 30 along [1 2 0] and over 30 along (0.00, 0.05, 1.00). The conductivity mass of grains side by side is their harmonic mean, 10.3 mₑ. The Fermi level lies 0.225 eV from the edge, inside the gap, where one parabolic band of free electrons would hold 4.16×10¹⁵ per cm³. The density-of-states mass is therefore (1.00×10¹⁷/4.16×10¹⁵)^(2/3) = 8.32 mₑ.

With four different tenths of the k-points left out of the fit, though never the two at the edges, the conductivity mass is 10.26, 10.25, 10.25 and 10.24. Its largest change, 0.011 mₑ, is taken as the error from the sampling.

For electrons at 300 K, BoltzTraP2 returned these densities and conductivities, with σ/τ in 10¹⁶ S/(m s):

| Fermi level into the band (eV) | Electrons per cm³ | xx | xy | xz | yy | yz | zz |
| --- | --- | --- | --- | --- | --- | --- | --- |
| −0.170 | 1.21×10¹⁶ | 0.0669 | −0.0005 | −0.0009 | 0.0695 | 0.0045 | 0.0710 |
| −0.150 | 2.62×10¹⁶ | 0.1450 | −0.0011 | −0.0019 | 0.1505 | 0.0097 | 0.1539 |
| −0.130 | 5.66×10¹⁶ | 0.3138 | −0.0023 | −0.0041 | 0.3259 | 0.0210 | 0.3331 |
| −0.110 | 1.22×10¹⁷ | 0.6784 | −0.0050 | −0.0089 | 0.7044 | 0.0454 | 0.7201 |
| −0.090 | 2.64×10¹⁷ | 1.4619 | −0.0108 | −0.0192 | 1.5180 | 0.0978 | 1.5517 |
| −0.070 | 5.65×10¹⁷ | 3.1294 | −0.0233 | −0.0411 | 3.2496 | 0.2092 | 3.3218 |
| −0.050 | 1.19×10¹⁸ | 6.6086 | −0.0500 | −0.0868 | 6.8630 | 0.4408 | 7.0149 |
| −0.030 | 2.46×10¹⁸ | 13.5948 | −0.1057 | −0.1791 | 14.1202 | 0.9027 | 14.4309 |
| −0.010 | 4.83×10¹⁸ | 26.7202 | −0.2173 | −0.3531 | 27.7556 | 1.7603 | 28.3606 |
| +0.010 | 8.90×10¹⁸ | 49.0824 | −0.4253 | −0.6495 | 50.9704 | 3.1951 | 52.0681 |
| +0.030 | 1.51×10¹⁹ | 83.0178 | −0.7690 | −1.0908 | 86.1033 | 5.3261 | 87.9364 |
| +0.050 | 2.37×10¹⁹ | 129.2100 | −1.2559 | −1.6560 | 133.6320 | 8.1815 | 136.4580 |
| +0.070 | 3.45×10¹⁹ | 187.0160 | −1.8442 | −2.2794 | 192.5370 | 11.7657 | 196.6070 |
| +0.090 | 4.74×10¹⁹ | 255.3120 | −2.4587 | −2.8758 | 261.3490 | 16.1267 | 266.8800 |
| +0.110 | 6.23×10¹⁹ | 333.0200 | −3.0187 | −3.3778 | 338.8920 | 21.3338 | 346.0030 |
| +0.130 | 7.91×10¹⁹ | 419.2440 | −3.4750 | −3.7738 | 424.5560 | 27.4217 | 433.1620 |

Between those rows, the 1.0×10¹⁷ electrons per cm³ of a net doping of 10¹⁷ have this σ/τ, in the same unit:

```
    0.5543    -0.0041    -0.0073
   -0.0041     0.5755     0.0371
   -0.0073     0.0371     0.5883
```

Dividing by ne²/mₑ = 0.2818, also in that unit, gives 1/m in 1/mₑ:

```
    1.967    -0.015    -0.026
   -0.015     2.042     0.132
   -0.026     0.132     2.088
```

Its principal masses are 0.45 along [1 2 2], 0.51 along (0.98, 0.20, −0.01) and 0.52 along [−1 1 −1]. The conductivity mass of grains side by side is their harmonic mean, 0.492 mₑ. The Fermi level lies 0.115 eV from the edge, inside the gap, where one parabolic band of free electrons would hold 2.90×10¹⁷ per cm³. The density-of-states mass is therefore (1.00×10¹⁷/2.90×10¹⁷)^(2/3) = 0.492 mₑ.

With four different tenths of the k-points left out of the fit, though never the two at the edges, the conductivity mass is 0.4917, 0.4937, 0.4930 and 0.4921. Its largest change, 0.0017 mₑ, is taken as the error from the sampling. BoltzTraP2's four fits and sums, for both carriers, took 23 s on 4 CPUs (Intel Xeon @ 2.80GHz).

Hotter carriers reach further from the edge, where a band is no longer a parabola and other valleys begin:

| Carriers | T (K) | Lightest | Middle | Heaviest | Conductivity mass | Density-of-states mass |
| --- | --- | --- | --- | --- | --- | --- |
| holes | 300 | 3.49 | over 30 | over 30 | 10.3 | 8.32 |
| holes | 600 | 3.93 | over 30 | over 30 | 11.5 | 6.57 |
| holes | 900 | 4.82 | over 30 | over 30 | 14.0 | 5.96 |
| electrons | 300 | 0.454 | 0.509 | 0.518 | 0.492 | 0.492 |
| electrons | 600 | 0.476 | 0.525 | 0.540 | 0.513 | 0.498 |
| electrons | 900 | 0.507 | 0.541 | 0.568 | 0.538 | 0.507 |

### The undoped crystal

A band holds carriers as N = 2(m kT/2πħ²)^(3/2) levels at its edge would, with m the density-of-states mass above. Heat then excites nᵢ = √(N_c N_v) exp(−E_g/2kT) of each kind. The gap is 4.473 + 3.514 = 7.987 eV, with the correction from the dielectric-dependent hybrid of r²SCAN, and is kept at its value for atoms at rest. Hybrids differ in how much exact exchange they mix in, and so in the gap. In the calculation of this polymorph's optics, HSE06 widens it by 5.841 − 4.417 = 1.424 eV. That would multiply nᵢ at 300 K by exp((3.514 − 1.424) eV/2kT), which is about 3.6×10¹⁷, and shows how uncertain nᵢ is.

| T (K) | N_c (per cm³) | N_v (per cm³) | E_g/2kT | nᵢ (per cm³) | Fermi level above the valence top (eV) |
| --- | --- | --- | --- | --- | --- |
| 300 | 8.67×10¹⁸ | 6.03×10²⁰ | 154.48 | 5.88×10⁻⁴⁸ | 4.048 |
| 600 | 2.49×10¹⁹ | 1.19×10²¹ | 77.24 | 4.92×10⁻¹⁴ | 4.094 |
| 900 | 4.71×10¹⁹ | 1.90×10²¹ | 51.49 | 0.0129 | 4.137 |

### The Hall effect

With one kind of carrier alone, a Hall measurement gives n/r in place of the carriers' density n. With one time between collisions, the factor r is 1 for a single parabolic band, and departs from it where bands are warped or where light and heavy carriers conduct together. The sums were taken on a mesh of 125×45×45. For each carrier, S is the sum of v²(−∂f/∂E) along an axis, in 1/mₑ, and A is that of the slopes times the band's curvature in the plane of two axes, in 1/mₑ². For a field along axis 3, r₃ = A₁₂/(S₁S₂), and likewise for the others. None is given where the carriers would have to move along an axis with a mass over 3, since they would hop. A time that changes with energy would raise r. The fit and these sums took 7 s on 16 CPUs (AMD EPYC).

For electrons, axes 1, 2 and 3 lie along [1 2 2], (0.98, 0.20, −0.01) and [1 −1 1].

| T (K) | Per cm³ | S₁ | S₂ | S₃ | A₂₃ | A₁₃ | A₁₂ | r₁ | r₂ | r₃ |
| --- | --- | --- | --- | --- | --- | --- | --- | --- | --- | --- |
| 300 | 10¹⁷ | 2.203 | 1.964 | 1.930 | 3.791 | 4.252 | 4.328 | 1.00 | 1.00 | 1.00 |
| 300 | 10¹⁹ | 2.185 | 1.951 | 1.922 | 3.753 | 4.204 | 4.268 | 1.00 | 1.00 | 1.00 |
| 300 | 10²⁰ | 2.028 | 1.860 | 1.776 | 3.303 | 3.601 | 3.773 | 1.00 | 1.00 | 1.00 |
| 600 | 10¹⁷ | 2.100 | 1.903 | 1.851 | 3.527 | 3.898 | 4.004 | 1.00 | 1.00 | 1.00 |
| 600 | 10¹⁹ | 2.085 | 1.894 | 1.840 | 3.491 | 3.849 | 3.960 | 1.00 | 1.00 | 1.00 |
| 600 | 10²⁰ | 1.977 | 1.832 | 1.753 | 3.214 | 3.480 | 3.632 | 1.00 | 1.00 | 1.00 |
| 900 | 10¹⁷ | 1.970 | 1.846 | 1.764 | 3.274 | 3.531 | 3.667 | 1.01 | 1.02 | 1.01 |
| 900 | 10¹⁹ | 1.957 | 1.840 | 1.755 | 3.247 | 3.493 | 3.632 | 1.01 | 1.02 | 1.01 |
| 900 | 10²⁰ | 1.839 | 1.790 | 1.680 | 3.027 | 3.171 | 3.334 | 1.01 | 1.03 | 1.01 |

### Limits

A mass's error bar is its largest change when a tenth of the k-points is left out of the fit. That covers the sampling alone, and not the functional or the model. No Boltzmann mobility is given for holes. The holes' conductivity mass is over 3 electron masses, so they would go only about an atomic spacing between collisions, and band transport doesn't describe them. No Boltzmann mobility is given for electrons. It would need the static permittivity and the elastic constants of this cell from DFT. Whether the crystal can be doped is a question for its defects.

## Thermoelectric transport in Zn3BP3O12 (S3)

The bands are VASP's, in r²SCAN, with a Hubbard U where the polymorph has one.

The values are those of state S2, which stands for the polymorph. The bands, and any rates of scattering, are those of the calculation of the carriers.

### From the bands alone

The Seebeck coefficient S is the mean entropy that a carrier takes with it, over its charge. It depends on how the time between collisions changes with energy, and not on its size, so with few carriers, all of one kind, the bands nearly settle it. Rigid bands are filled to each doping. Two simple models show how much it hangs on the scattering: one time for all carriers, and a rate in proportion to the density of states, as sound waves give. σ/τ is the conductivity for each second of that one time. A mean S is tr(σS)/tr σ, in which each direction counts by its conductivity, so off-diagonal terms can put it outside the three entries shown. The second model's rate can turn the sign of S, which is that model's doing and no prediction. Where heat excites about as many carriers as the doping gives, electrons and holes cancel in S, which then hangs on the gap and on the ratio of their times.

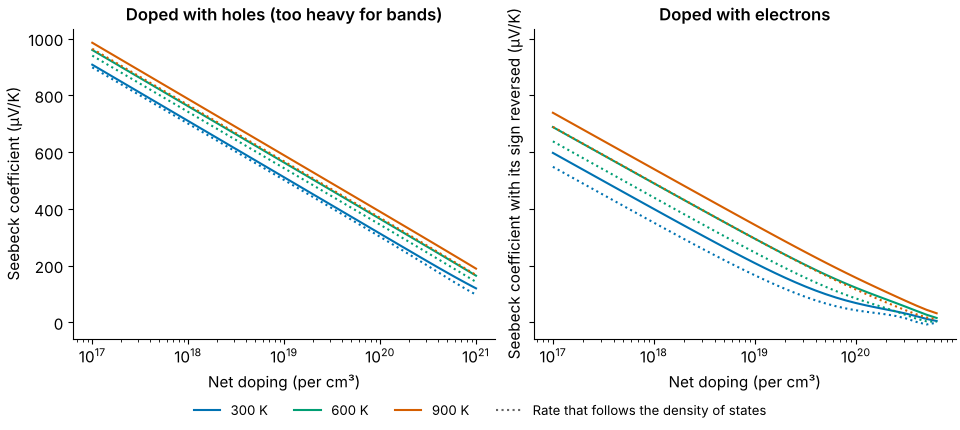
The Seebeck coefficient of Zn3BP3O12 (S3) from its bands alone, for grains side by side. Solid lines give every carrier the same time between collisions, and dotted ones a rate of scattering in proportion to the density of states. Where the carriers are too heavy for bands, the values are only formal.

With holes, which are too heavy for band transport, so that these are formal values, BoltzTraP2's sums give the following, with S in μV/K:

| T (K) | Net doping per cm³ | Fermi level into the band (eV) | S xx | S yy | S zz | Mean S | Mean S in the second model | σ/τ (S/(m s)) |
| --- | --- | --- | --- | --- | --- | --- | --- | --- |
| 300 | 10¹⁷ | −0.225 | +910 | +848 | +860 | +908 | +898 | 2.75×10¹⁴ |
| 300 | 3×10¹⁷ | −0.197 | +815 | +754 | +765 | +813 | +804 | 8.25×10¹⁴ |
| 300 | 10¹⁸ | −0.165 | +711 | +650 | +662 | +710 | +700 | 2.75×10¹⁵ |
| 300 | 3×10¹⁸ | −0.137 | +616 | +555 | +567 | +615 | +605 | 8.25×10¹⁵ |
| 300 | 10¹⁹ | −0.106 | +513 | +452 | +463 | +511 | +501 | 2.75×10¹⁶ |
| 300 | 3×10¹⁹ | −0.077 | +418 | +357 | +369 | +416 | +406 | 8.24×10¹⁶ |
| 300 | 10²⁰ | −0.044 | +314 | +255 | +268 | +313 | +301 | 2.74×10¹⁷ |
| 300 | 3×10²⁰ | −0.010 | +219 | +167 | +185 | +218 | +203 | 8.17×10¹⁷ |
| 300 | 10²¹ | +0.041 | +120 | +111 | +159 | +120 | +97 | 2.66×10¹⁸ |
| 600 | 10¹⁷ | −0.485 | +958 | +1028 | +1044 | +960 | +940 | 2.44×10¹⁴ |
| 600 | 3×10¹⁷ | −0.429 | +863 | +934 | +949 | +865 | +845 | 7.33×10¹⁴ |
| 600 | 10¹⁸ | −0.366 | +760 | +830 | +845 | +761 | +741 | 2.44×10¹⁵ |
| 600 | 3×10¹⁸ | −0.309 | +665 | +735 | +751 | +667 | +647 | 7.33×10¹⁵ |
| 600 | 10¹⁹ | −0.247 | +561 | +632 | +647 | +563 | +543 | 2.44×10¹⁶ |
| 600 | 3×10¹⁹ | −0.190 | +467 | +538 | +553 | +468 | +448 | 7.32×10¹⁶ |
| 600 | 10²⁰ | −0.126 | +363 | +438 | +452 | +364 | +344 | 2.43×10¹⁷ |
| 600 | 3×10²⁰ | −0.065 | +267 | +353 | +364 | +269 | +248 | 7.21×10¹⁷ |
| 600 | 10²¹ | +0.013 | +161 | +275 | +277 | +164 | +142 | 2.29×10¹⁸ |
| 900 | 10¹⁷ | −0.764 | +981 | +1093 | +1106 | +985 | +964 | 2.02×10¹⁴ |
| 900 | 3×10¹⁷ | −0.679 | +886 | +998 | +1011 | +891 | +869 | 6.05×10¹⁴ |
| 900 | 10¹⁸ | −0.585 | +783 | +894 | +908 | +787 | +766 | 2.02×10¹⁵ |
| 900 | 3×10¹⁸ | −0.500 | +688 | +800 | +813 | +692 | +671 | 6.05×10¹⁵ |
| 900 | 10¹⁹ | −0.407 | +584 | +696 | +709 | +588 | +567 | 2.02×10¹⁶ |
| 900 | 3×10¹⁹ | −0.321 | +490 | +602 | +615 | +494 | +472 | 6.04×10¹⁶ |
| 900 | 10²⁰ | −0.226 | +386 | +498 | +511 | +390 | +368 | 2.00×10¹⁷ |
| 900 | 3×10²⁰ | −0.137 | +290 | +405 | +417 | +295 | +273 | 5.92×10¹⁷ |
| 900 | 10²¹ | −0.030 | +184 | +304 | +314 | +189 | +167 | 1.86×10¹⁸ |

With four different tenths of the k-points left out of the fit, the mean S at 300 K and 10¹⁹ holes per cm³ is +511.3, +510.9, +511.0 and +511.1.

With electrons, BoltzTraP2's sums give the following, with S in μV/K:

| T (K) | Net doping per cm³ | Fermi level into the band (eV) | S xx | S yy | S zz | Mean S | Mean S in the second model | σ/τ (S/(m s)) |
| --- | --- | --- | --- | --- | --- | --- | --- | --- |
| 300 | 10¹⁷ | −0.115 | −598 | −597 | −597 | −597 | −548 | 5.73×10¹⁵ |
| 300 | 3×10¹⁷ | −0.087 | −503 | −502 | −502 | −503 | −454 | 1.72×10¹⁶ |
| 300 | 10¹⁸ | −0.055 | −400 | −399 | −399 | −399 | −351 | 5.72×10¹⁶ |
| 300 | 3×10¹⁸ | −0.024 | −307 | −306 | −306 | −307 | −260 | 1.72×10¹⁷ |
| 300 | 10¹⁹ | +0.014 | −210 | −208 | −208 | −209 | −166 | 5.69×10¹⁷ |
| 300 | 3×10¹⁹ | +0.062 | −131 | −129 | −129 | −130 | −93 | 1.68×10¹⁸ |
| 300 | 10²⁰ | +0.153 | −68 | −68 | −67 | −68 | −42 | 5.32×10¹⁸ |
| 300 | 3×10²⁰ | +0.311 | −35 | −33 | −29 | −32 | −16 | 1.51×10¹⁹ |
| 600 | 10¹⁷ | −0.285 | −690 | −688 | −686 | −688 | −638 | 5.50×10¹⁵ |
| 600 | 3×10¹⁷ | −0.228 | −596 | −593 | −592 | −593 | −543 | 1.65×10¹⁶ |
| 600 | 10¹⁸ | −0.166 | −492 | −490 | −488 | −490 | −440 | 5.50×10¹⁶ |
| 600 | 3×10¹⁸ | −0.107 | −398 | −396 | −394 | −396 | −346 | 1.65×10¹⁷ |
| 600 | 10¹⁹ | −0.040 | −297 | −295 | −293 | −295 | −246 | 5.47×10¹⁷ |
| 600 | 3×10¹⁹ | +0.031 | −209 | −206 | −204 | −206 | −161 | 1.62×10¹⁸ |
| 600 | 10²⁰ | +0.138 | −125 | −122 | −119 | −122 | −84 | 5.23×10¹⁸ |
| 600 | 3×10²⁰ | +0.302 | −69 | −55 | −47 | −57 | −28 | 1.43×10¹⁹ |
| 900 | 10¹⁷ | −0.477 | −745 | −738 | −733 | −739 | −689 | 5.24×10¹⁵ |
| 900 | 3×10¹⁷ | −0.392 | −651 | −643 | −639 | −644 | −594 | 1.57×10¹⁶ |
| 900 | 10¹⁸ | −0.298 | −547 | −539 | −535 | −540 | −491 | 5.24×10¹⁶ |
| 900 | 3×10¹⁸ | −0.212 | −453 | −445 | −440 | −446 | −396 | 1.57×10¹⁷ |
| 900 | 10¹⁹ | −0.115 | −350 | −342 | −338 | −343 | −295 | 5.22×10¹⁷ |
| 900 | 3×10¹⁹ | −0.018 | −259 | −251 | −246 | −252 | −205 | 1.55×10¹⁸ |
| 900 | 10²⁰ | +0.111 | −167 | −155 | −149 | −157 | −116 | 4.99×10¹⁸ |
| 900 | 3×10²⁰ | +0.288 | −98 | −71 | −62 | −78 | −45 | 1.33×10¹⁹ |

With four different tenths of the k-points left out of the fit, the mean S at 300 K and 10¹⁹ electrons per cm³ is −208.2, −209.2, −208.9 and −208.6.

### Limits

The error bar on a Seebeck coefficient from the bands alone is its largest change when a tenth of the k-points is left out of the fit. That covers the sampling alone, and not the functional or the model. No power factor is given for holes. The holes' conductivity mass is over 3 electron masses, so they would go only about an atomic spacing between collisions, and band transport doesn't describe them. No power factor is given for electrons. It would need the static permittivity and the elastic constants of this cell from DFT. The holes are so heavy that they may hop, and the Seebeck coefficient of a band then doesn't apply. The bands are taken as rigid, and as they are at 0 K. Whether the crystal can be doped so far, or survives these temperatures, isn't decided here.
